# Simulated properties of CaTi2V4O15, polymorph S68

The nominal charges in CaTi2V4O15 are Ca +2, Ti +4, V +5 and O -2. A structure search gave the polymorphs and their orderings their names. “The learned potential” is the interatomic potential of that search. Our DFT code, like VASP, is a plane-wave DFT code. These logs supplement a report on the compound, whose other calculations supply the inputs that aren't derived here.

S68, an ordered state, as relaxed in r²SCAN+rVV10 with no U, in fractional coordinates:
P1; a 5.323, b 7.867, c 8.401, α 69.6, β 76.1, γ 72.7
Ca 0.623 0.027 0.993
Ti 0.422 0.744 0.401
Ti 0.564 0.252 0.599
V 0.961 0.321 0.858
V 0.168 0.215 0.328
V 0.043 0.666 0.145
V 0.827 0.785 0.658
O 0.320 0.224 0.480
O 0.094 0.813 0.956
O 0.851 0.208 0.054
O 0.160 0.422 0.155
O 0.186 0.710 0.282
O 0.141 0.814 0.572
O 0.503 0.498 0.516
O 0.844 0.568 0.819
O 0.340 0.030 0.256
O 0.650 0.965 0.736
O 0.678 0.793 0.501
O 0.305 0.250 0.817
O 0.855 0.197 0.423
O 0.823 0.247 0.739
O 0.701 0.730 0.199
Ca has 7 O at 2.34–2.59 Å; Ti has 6 O at 1.77–2.12 Å; V has 4 O at 1.62–1.81 Å.
By those neighbours, no two Ca share an anion; the Ti polyhedra share corners with one another and form isolated groups; the V polyhedra share corners with one another and form isolated groups. All the bonds between cations and anions together form a three-dimensional network.

A calculation below may use another cell or other axes, or relax the structure again.

## Charges and bonding of CaTi2V4O15 in polymorph S68

It is one ordered structure, in space group P1.

Bader's analysis divides space at the surfaces across which the electron density has no gradient, so that each nucleus has a basin. The basins were found in the density of all electrons, rebuilt from the projector-augmented waves, with the weights of Yu and Trinkle in critic2. The smooth valence density was then added up in them, since a grid can't resolve the cusps at the nuclei.

The cell has 22 atoms, and these vectors in Å, which fix the axes x, y and z and all fractional coordinates: a₁ = (5.3225, -0.0052, -0.0151); a₂ = (2.3433, 7.5096, -0.0196); a₃ = (2.0387, 2.4479, 7.7741). The density is that of r²SCAN+rVV10 in VASP at 600 eV, on a 5×3×3 mesh of k-points, and is tabulated on a grid of 80×120×128 points.

```
       N       E                     dE             d eps       ncg     rms          rms(c)
DAV:   1    -0.254424469228E+03   -0.25442E+03   -0.44253E+00  9104   0.252E+01    0.306E+00
DAV:   2    -0.254387203293E+03    0.37266E-01   -0.12632E+00  9128   0.220E+01    0.281E+00
DAV:   3    -0.254280003053E+03    0.10720E+00   -0.31298E-01  9152   0.121E+01    0.907E-01
DAV:   4    -0.254284712000E+03   -0.47089E-02   -0.72476E-02  9760   0.257E+00    0.555E-01
DAV:   5    -0.254285079634E+03   -0.36763E-03   -0.12935E-02  9760   0.126E+00    0.346E-01
DAV:   6    -0.254285575292E+03   -0.49566E-03   -0.44048E-03  9096   0.877E-01    0.177E-01
DAV:   7    -0.254285476063E+03    0.99229E-04   -0.15519E-03  9200   0.616E-01    0.798E-02
DAV:   8    -0.254285477539E+03   -0.14760E-05   -0.56103E-04  9200   0.241E-01    0.287E-02
DAV:   9    -0.254285486550E+03   -0.90113E-05   -0.14100E-04  7168   0.118E-01    0.184E-02
DAV:  10    -0.254285488508E+03   -0.19581E-05   -0.37479E-05  4976   0.702E-02
   1 F= -.25428549E+03 E0= -.25428549E+03  d E =-.440742E-21
```

This is critic2's table, with the atoms in order of atomic number. Volumes are in bohr³, each of 0.14818 Å³. The last column has the valence electrons in each basin, and the columns cp, ncp and mult, which label the sites, aren't used. Nor are Pop and Lap, the sums of the whole density and its Laplacian, which the cusps spoil.

```
* Integrated atomic properties
# Integrable properties 1 to 4
# Id   cp   ncp   Name  Z   mult     Volume            Pop             Lap          electrons
  1    1    1      O    8   --   1.11656671E+02  8.97961280E+00  1.48278759E-01  7.00190747E+00
  2    2    2      O    8   --   1.36006058E+02  8.85299841E+00 -2.29435166E-01  6.89077878E+00
  3    3    3      O    8   --   1.28870239E+02  9.05677608E+00  3.16026457E-01  6.92199382E+00
  4    4    4      O    8   --   1.28747071E+02  9.04368561E+00  2.60883199E-01  7.05591345E+00
  5    5    5      O    8   --   1.12056941E+02  9.10197547E+00  3.43721183E-02  7.02128853E+00
  6    6    6      O    8   --   1.07455692E+02  8.99839404E+00  3.07602557E-01  7.00150235E+00
  7    7    7      O    8   --   1.07375615E+02  9.08373246E+00 -2.95194505E-01  7.02816941E+00
  8    8    8      O    8   --   1.34806391E+02  9.04552324E+00 -1.85471234E-01  7.05700314E+00
  9    9    9      O    8   --   1.02819991E+02  9.06381030E+00 -3.81321957E-02  7.07654065E+00
  10   10   10     O    8   --   1.03646098E+02  9.11159218E+00  3.33232083E+00  7.06724670E+00
  11   11   11     O    8   --   1.07639492E+02  8.98446850E+00  4.58944902E-02  6.98608683E+00
  12   12   12     O    8   --   1.09788089E+02  9.09032805E+00  1.76736736E-01  7.11797070E+00
  13   13   13     O    8   --   1.06096381E+02  8.97404957E+00 -4.39289610E-01  6.98996633E+00
  14   14   14     O    8   --   1.01542166E+02  9.03607253E+00 -1.14302539E-01  7.05753818E+00
  15   15   15     O    8   --   1.09465590E+02  9.10374387E+00  7.16555776E-02  7.11064323E+00
  16   16   16     Ca   20  --   8.40120634E+01  1.94374686E+01 -3.91575898E+00  8.36276369E+00
  17   17   17     Ti   22  --   4.67595558E+01  1.90804406E+01 -1.20019420E-01  9.61708558E+00
  18   18   18     Ti   22  --   4.75169982E+01  1.98189500E+01 -1.43202194E-02  9.63046959E+00
  19   19   19     V    23  --   5.41321473E+01  2.05401140E+01  4.55755623E-01  1.07687510E+01
  20   20   20     V    23  --   5.20797415E+01  2.04505754E+01  2.60196771E-01  1.07276558E+01
  21   21   21     V    23  --   5.53781078E+01  2.00033963E+01  2.25343966E-01  1.07786213E+01
  22   22   22     V    23  --   5.23845893E+01  2.01830856E+01 -2.83143223E-01  1.07301041E+01
------------------------------------------------------------------------------------------------
  Sum                            2.10023569E+03  2.75040794E+02 -1.48204227E-11  1.76000001E+02
```

critic2 took 3.8 s, reading the grids included, with 16 threads (AMD EPYC).

The basins hold 176.000 of the cell's 176 valence electrons, and fill 311.22 of its 311.22 Å³. An atom's charge is the valence count that the calculation gives it, less the electrons N in its basin. Its radius is that of a sphere of the basin's volume.

| Site | Atoms | Fractional position | Valence | N | Charge (e) | Volume (Å³) | Radius (Å) |
| --- | --- | --- | --- | --- | --- | --- | --- |
| Ca | 1 | 0.623 0.027 0.993 | 10 | 8.363 | +1.637 | 12.45 | 1.44 |
| Ti1 | 1 | 0.422 0.744 0.401 | 12 | 9.617 | +2.383 | 6.93 | 1.18 |
| Ti2 | 1 | 0.564 0.252 0.599 | 12 | 9.630 | +2.370 | 7.04 | 1.19 |
| V1 | 1 | 0.961 0.321 0.858 | 13 | 10.769 | +2.231 | 8.02 | 1.24 |
| V2 | 1 | 0.168 0.215 0.328 | 13 | 10.728 | +2.272 | 7.72 | 1.23 |
| V3 | 1 | 0.043 0.666 0.145 | 13 | 10.779 | +2.221 | 8.21 | 1.25 |
| V4 | 1 | 0.827 0.785 0.658 | 13 | 10.730 | +2.270 | 7.76 | 1.23 |
| O1 | 1 | 0.320 0.224 0.480 | 6 | 7.002 | -1.002 | 16.55 | 1.58 |
| O2 | 1 | 0.094 0.813 0.956 | 6 | 6.891 | -0.891 | 20.15 | 1.69 |
| O3 | 1 | 0.851 0.208 0.054 | 6 | 6.922 | -0.922 | 19.10 | 1.66 |
| O4 | 1 | 0.160 0.422 0.155 | 6 | 7.056 | -1.056 | 19.08 | 1.66 |
| O5 | 1 | 0.186 0.710 0.282 | 6 | 7.021 | -1.021 | 16.61 | 1.58 |
| O6 | 1 | 0.141 0.814 0.572 | 6 | 7.002 | -1.002 | 15.92 | 1.56 |
| O7 | 1 | 0.503 0.498 0.516 | 6 | 7.028 | -1.028 | 15.91 | 1.56 |
| O8 | 1 | 0.844 0.568 0.819 | 6 | 7.057 | -1.057 | 19.98 | 1.68 |
| O9 | 1 | 0.340 0.030 0.256 | 6 | 7.077 | -1.077 | 15.24 | 1.54 |
| O10 | 1 | 0.650 0.965 0.736 | 6 | 7.067 | -1.067 | 15.36 | 1.54 |
| O11 | 1 | 0.678 0.793 0.501 | 6 | 6.986 | -0.986 | 15.95 | 1.56 |
| O12 | 1 | 0.305 0.250 0.817 | 6 | 7.118 | -1.118 | 16.27 | 1.57 |
| O13 | 1 | 0.855 0.197 0.423 | 6 | 6.990 | -0.990 | 15.72 | 1.55 |
| O14 | 1 | 0.823 0.247 0.739 | 6 | 7.058 | -1.058 | 15.05 | 1.53 |
| O15 | 1 | 0.701 0.730 0.199 | 6 | 7.111 | -1.111 | 16.22 | 1.57 |

For an error bar the charges were found again in r²SCAN with lighter settings: 500 eV, a 3×2×2 mesh, a grid of 64×96×100 points and no rVV10.

```
* Integrated atomic properties
# Integrable properties 1 to 4
# Id   cp   ncp   Name  Z   mult     Volume            Pop             Lap          electrons
  1    1    1      O    8   --   1.11457194E+02  8.94287778E+00  1.65423829E+00  6.99603517E+00
  2    2    2      O    8   --   1.35698876E+02  8.89839600E+00 -3.97436032E-01  6.88414050E+00
  3    3    3      O    8   --   1.29000431E+02  8.85246749E+00 -6.44765175E-01  6.91587870E+00
  4    4    4      O    8   --   1.28283135E+02  8.97646758E+00  4.82741005E-01  7.04850088E+00
  5    5    5      O    8   --   1.11947567E+02  9.15187447E+00 -9.86257954E-02  7.01551358E+00
  6    6    6      O    8   --   1.07251472E+02  9.10722062E+00 -2.60684587E-01  6.99487294E+00
  7    7    7      O    8   --   1.07266792E+02  9.01706889E+00  8.04049421E-01  7.02285742E+00
  8    8    8      O    8   --   1.34414003E+02  9.05485660E+00 -8.68762746E-01  7.04946228E+00
  9    9    9      O    8   --   1.02499472E+02  9.03097738E+00  3.01188047E-01  7.07104107E+00
  10   10   10     O    8   --   1.03370398E+02  8.97475219E+00  1.45750333E+00  7.06184692E+00
  11   11   11     O    8   --   1.07473032E+02  8.95493635E+00  2.72900589E-01  6.98017942E+00
  12   12   12     O    8   --   1.09695297E+02  9.05542551E+00 -1.34337796E-01  7.11271500E+00
  13   13   13     O    8   --   1.05945351E+02  9.00976975E+00  2.46994925E-01  6.98362952E+00
  14   14   14     O    8   --   1.01333958E+02  9.01904694E+00 -8.23995930E-01  7.05236821E+00
  15   15   15     O    8   --   1.09330122E+02  9.27793036E+00  5.57695439E-02  7.10534677E+00
  16   16   16     Ca   20  --   8.42425308E+01  1.77533704E+01 -4.91781603E-01  8.36370284E+00
  17   17   17     Ti   22  --   4.69437301E+01  1.91644323E+01  1.63694202E-01  9.62393276E+00
  18   18   18     Ti   22  --   4.76954255E+01  2.44152439E+01 -3.20783812E+00  9.63682560E+00
  19   19   19     V    23  --   5.46915891E+01  1.98118560E+01  2.40349520E-01  1.07875639E+01
  20   20   20     V    23  --   5.25287477E+01  1.98389886E+01  1.92498314E-01  1.07466791E+01
  21   21   21     V    23  --   5.59051309E+01  2.00397982E+01  2.99087026E-02  1.07972344E+01
  22   22   22     V    23  --   5.28666339E+01  2.10317241E+01  9.38439117E-01  1.07495154E+01
  23    --   --    ??   --  --   3.94800409E-01  1.61705461E-04  8.79527774E-02  1.60684594E-04
------------------------------------------------------------------------------------------------
  Sum                            2.10023569E+03  2.77379643E+02 -1.32985289E-12  1.76000003E+02
```

critic2 took 1.7 s, reading the grids included, with 16 threads (Intel(R) Xeon(R) Processor @ 2.80GHz).

Then they were found with those settings in the hybrid HSE06.

```
       N       E                     dE             d eps       ncg     rms          rms(c)
DAV:   1    -0.247621578576E+03   -0.24762E+03   -0.40092E+00  3282   0.305E+01    0.345E+00
DAV:   2    -0.247442478593E+03    0.17910E+00   -0.46968E-01  3358   0.109E+01    0.179E+00
DAV:   3    -0.247431816210E+03    0.10662E-01   -0.25267E-01  3382   0.618E+00    0.177E+00
DAV:   4    -0.247428156778E+03    0.36594E-02   -0.45707E-02  3282   0.293E+00    0.131E+00
DAV:   5    -0.247423664566E+03    0.44922E-02   -0.17526E-02  2846   0.136E+00    0.858E-01
DAV:   6    -0.247423865992E+03   -0.20143E-03   -0.61926E-03  2508   0.863E-01    0.604E-01
DAV:   7    -0.247423263798E+03    0.60219E-03   -0.70250E-04  1442   0.536E-01    0.447E-01
DAV:   8    -0.247423165912E+03    0.97885E-04   -0.71700E-04  1424   0.399E-01    0.338E-01
DAV:   9    -0.247423124739E+03    0.41173E-04   -0.54667E-04  1408   0.408E-01    0.254E-01
DAV:  10    -0.247423132444E+03   -0.77050E-05   -0.55891E-04  1386   0.308E-01    0.191E-01
DAV:  11    -0.247423155897E+03   -0.23453E-04   -0.39931E-04  1372   0.366E-01    0.143E-01
DAV:  12    -0.247423182214E+03   -0.26317E-04   -0.32429E-04  1346   0.249E-01    0.107E-01
DAV:  13    -0.247423207670E+03   -0.25456E-04   -0.26134E-04  1326   0.290E-01    0.799E-02
DAV:  14    -0.247423229683E+03   -0.22013E-04   -0.20595E-04  1322   0.201E-01
   1 F= -.24742323E+03 E0= -.24742323E+03  d E =-.280172E-44
```

```
* Integrated atomic properties
# Integrable properties 1 to 4
# Id   cp   ncp   Name  Z   mult     Volume            Pop             Lap          electrons
  1    1    1      O    8   --   1.11697721E+02  8.97407818E+00  1.70364298E+00  7.02687873E+00
  2    2    2      O    8   --   1.35889610E+02  8.91361357E+00 -4.24657726E-01  6.89917963E+00
  3    3    3      O    8   --   1.29132238E+02  8.86782736E+00 -6.61382645E-01  6.93146192E+00
  4    4    4      O    8   --   1.28571919E+02  9.00714142E+00  4.47295307E-01  7.07864260E+00
  5    5    5      O    8   --   1.12230750E+02  9.18447390E+00 -1.10168696E-01  7.04767566E+00
  6    6    6      O    8   --   1.07485834E+02  9.13896976E+00 -2.67166579E-01  7.02628536E+00
  7    7    7      O    8   --   1.07709558E+02  9.05637465E+00  6.49149248E-01  7.06186627E+00
  8    8    8      O    8   --   1.34783113E+02  9.08556782E+00 -8.70667412E-01  7.07991518E+00
  9    9    9      O    8   --   1.02646789E+02  9.05773852E+00  2.92928724E-01  7.09749014E+00
  10   10   10     O    8   --   1.03529521E+02  9.00214130E+00  1.51722462E+00  7.08883494E+00
  11   11   11     O    8   --   1.07631794E+02  8.98413550E+00  2.35739839E-01  7.00895507E+00
  12   12   12     O    8   --   1.09915191E+02  9.08541210E+00 -1.70133803E-01  7.14256852E+00
  13   13   13     O    8   --   1.06163146E+02  9.04073860E+00  2.04323183E-01  7.01424213E+00
  14   14   14     O    8   --   1.01511558E+02  9.04863730E+00 -6.22030512E-01  7.08184155E+00
  15   15   15     O    8   --   1.09590617E+02  9.30878507E+00  6.93225143E-02  7.13579808E+00
  16   16   16     Ca   20  --   8.38723239E+01  1.77372965E+01 -4.96899031E-01  8.34853869E+00
  17   17   17     Ti   22  --   4.64113388E+01  1.90882463E+01  1.51571967E-01  9.54812579E+00
  18   18   18     Ti   22  --   4.71541262E+01  2.43402303E+01 -3.24237621E+00  9.56158752E+00
  19   19   19     V    23  --   5.41793982E+01  1.97483054E+01  2.80306112E-01  1.07241417E+01
  20   20   20     V    23  --   5.20226580E+01  1.97705691E+01  2.44221176E-01  1.06789869E+01
  21   21   21     V    23  --   5.53550509E+01  1.99761439E+01  9.27997994E-02  1.07346755E+01
  22   22   22     V    23  --   5.23381527E+01  2.09633947E+01  8.91348002E-01  1.06821611E+01
  23    --   --    ??   --  --   4.13284021E-01  1.49654019E-04  8.56091401E-02  1.49898359E-04
------------------------------------------------------------------------------------------------
  Sum                            2.10023569E+03  2.77379971E+02 -1.40447376E-12  1.76000003E+02
```

The error bar is the root of the sum of the squares of the two changes in each element's mean. It covers the settings and the choice between these two functionals, and not the choice of how to divide space.

| Element | First run (e) | Lighter settings (e) | HSE06 (e) | ± |
| --- | --- | --- | --- | --- |
| Ca | +1.637 | +1.636 | +1.652 | 0.015 |
| Ti | +2.376 | +2.370 | +2.445 | 0.076 |
| V | +2.249 | +2.230 | +2.295 | 0.068 |
| O | -1.026 | -1.020 | -1.048 | 0.029 |

Hirshfeld's rule divides space otherwise. It shares the density at each point among the atoms in proportion to their free, neutral densities, and usually gives smaller charges. Here it was applied to the smooth valence density of the first run.

```
* Integrated atomic properties
# Integrable properties 1 to 4
# Id   cp   ncp   Name  Z   mult     Volume            Pop             Lap          electrons
  1    1    1      O    8   --   6.36820928E+01  8.24922883E+00 -1.97186773E+00  6.27394387E+00
  2    2    2      O    8   --   7.75899130E+01  8.21483839E+00 -1.68938605E+00  6.25476856E+00
  3    3    3      O    8   --   7.40035364E+01  8.39928248E+00 -1.76308257E+00  6.26669467E+00
  4    4    4      O    8   --   6.83684092E+01  8.26601834E+00 -2.03329582E+00  6.28120982E+00
  5    5    5      O    8   --   6.27339804E+01  8.36309583E+00 -2.00052330E+00  6.28485255E+00
  6    6    6      O    8   --   6.42161717E+01  8.27493812E+00 -1.95981392E+00  6.28047049E+00
  7    7    7      O    8   --   6.26200679E+01  8.36734787E+00 -1.99090366E+00  6.31301514E+00
  8    8    8      O    8   --   6.95509261E+01  8.27067671E+00 -2.02256316E+00  6.28514263E+00
  9    9    9      O    8   --   6.03665142E+01  8.28075205E+00 -2.14245702E+00  6.29608505E+00
  10   10   10     O    8   --   6.09931393E+01  8.33867896E+00 -2.11077569E+00  6.29695973E+00
  11   11   11     O    8   --   6.28193466E+01  8.26743315E+00 -1.94582708E+00  6.27153117E+00
  12   12   12     O    8   --   6.10177223E+01  8.27863998E+00 -2.20049915E+00  6.30887787E+00
  13   13   13     O    8   --   6.36760975E+01  8.25642744E+00 -1.94618892E+00  6.27478021E+00
  14   14   14     O    8   --   5.93768986E+01  8.25668956E+00 -2.11230011E+00  6.28083423E+00
  15   15   15     O    8   --   6.08796378E+01  8.29883673E+00 -2.17985064E+00  6.30834906E+00
  16   16   16     Ca   20  --   1.86572920E+02  2.06529164E+01  3.94243231E+00  9.57620403E+00
  17   17   17     Ti   22  --   1.45467638E+02  2.08248598E+01  5.05305294E+00  1.13576223E+01
  18   18   18     Ti   22  --   1.44607890E+02  2.15525290E+01  4.98287145E+00  1.13601839E+01
  19   19   19     V    23  --   1.63775150E+02  2.21432637E+01  3.94610044E+00  1.23650957E+01
  20   20   20     V    23  --   1.55829386E+02  2.20790702E+01  4.11603718E+00  1.23493942E+01
  21   21   21     V    23  --   1.71027505E+02  2.15956969E+01  3.91765413E+00  1.23641936E+01
  22   22   22     V    23  --   1.61060745E+02  2.18095731E+01  4.11118638E+00  1.23497917E+01
------------------------------------------------------------------------------------------------
  Sum                            2.10023569E+03  2.75040794E+02  2.30482300E-12  1.76000001E+02
```

critic2 took 9.3 s, reading the grids included, with 16 threads (AMD EPYC).

| Element | Valence | Mean N | Hirshfeld charge (e) | Bader charge (e) |
| --- | --- | --- | --- | --- |
| Ca | 10 | 9.576 | +0.424 | +1.637 |
| Ti | 12 | 11.359 | +0.641 | +2.376 |
| V | 13 | 12.357 | +0.643 | +2.249 |
| O | 6 | 6.285 | -0.285 | -1.026 |

The nominal charges are oxidation states that were assumed with the composition, and not calculated, so they need not be this structure's. Against them the mean Bader charges are Ca +1.64 for +2 (82%), Ti +2.38 for +4 (59%), V +2.25 for +5 (45%) and O -1.03 for -2 (51%).

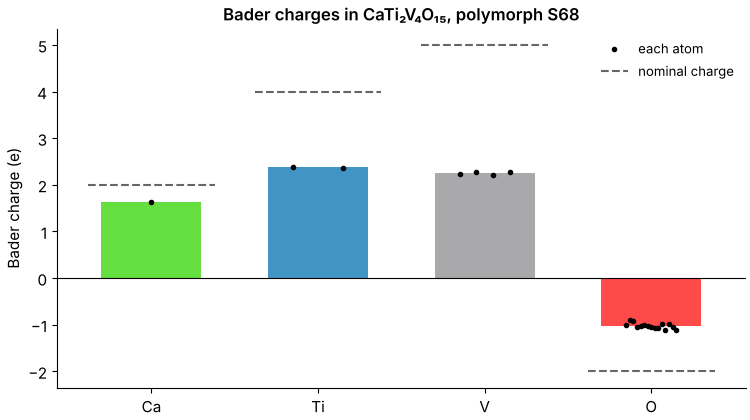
The Bader charge of each atom (dots) and each element's mean (bars), with the assumed nominal charges (dashed).

Neighbours are pairs with no third atom in the sphere that they span, and within 1.2 times either atom's nearest distance, with each distance scaled by the two covalent radii. A contact with under a fifth of the density of the densest one between the same elements is left out, as is one whose line dips twice. Along each pair's straight line the density of all electrons was interpolated, and its least value found. That lies close to the bond critical point of an unbent bond. It is low where closed shells touch, and higher where electrons are shared. Its place divides the distance into two radii.

| Pair | Distance (Å) | In the cell | Least density (e/Å³) | First radius (Å) | Second radius (Å) |
| --- | --- | --- | --- | --- | --- |
| V3–O2 | 1.622 | 1 | 1.769 | 0.84 | 0.78 |
| V1–O3 | 1.633 | 1 | 1.710 | 0.85 | 0.78 |
| V4–O11 | 1.672 | 1 | 1.478 | 0.85 | 0.82 |
| V2–O13 | 1.690 | 1 | 1.414 | 0.86 | 0.83 |
| V4–O10 | 1.692 | 1 | 1.428 | 0.86 | 0.83 |
| V2–O1 | 1.694 | 1 | 1.385 | 0.86 | 0.83 |
| V3–O5 | 1.694 | 1 | 1.381 | 0.86 | 0.83 |
| V1–O14 | 1.696 | 1 | 1.382 | 0.86 | 0.83 |
| V2–O9 | 1.700 | 1 | 1.401 | 0.87 | 0.83 |
| V4–O6 | 1.700 | 1 | 1.376 | 0.87 | 0.83 |
| V3–O15 | 1.731 | 1 | 1.269 | 0.88 | 0.85 |
| V1–O12 | 1.735 | 1 | 1.254 | 0.88 | 0.85 |
| V2–O4 | 1.762 | 1 | 1.159 | 0.90 | 0.86 |
| V4–O8 | 1.765 | 1 | 1.135 | 0.90 | 0.86 |
| V1–O8 | 1.795 | 1 | 1.040 | 0.92 | 0.88 |
| V3–O4 | 1.813 | 1 | 0.993 | 0.91 | 0.91 |
| Ti2–O7 | 1.775 | 1 | 1.126 | 0.91 | 0.87 |
| Ti1–O7 | 1.808 | 1 | 1.031 | 0.92 | 0.89 |
| Ti1–O6 | 1.906 | 1 | 0.790 | 0.95 | 0.95 |
| Ti2–O1 | 1.911 | 1 | 0.765 | 0.96 | 0.96 |
| Ti1–O5 | 1.913 | 1 | 0.766 | 0.96 | 0.96 |
| Ti2–O13 | 1.927 | 1 | 0.742 | 0.96 | 0.96 |
| Ti1–O11 | 1.949 | 1 | 0.692 | 0.97 | 0.97 |
| Ti1–O15 | 1.982 | 1 | 0.647 | 0.99 | 0.99 |
| Ti2–O14 | 2.006 | 1 | 0.597 | 1.00 | 1.00 |
| Ti2–O12 | 2.008 | 1 | 0.613 | 1.00 | 1.00 |
| Ti2–O10 | 2.113 | 1 | 0.462 | 1.06 | 1.06 |
| Ti1–O9 | 2.119 | 1 | 0.453 | 1.06 | 1.06 |
| Ca–O10 | 2.336 | 1 | 0.262 | 1.17 | 1.17 |
| Ca–O15 | 2.356 | 1 | 0.260 | 1.18 | 1.18 |
| Ca–O9 | 2.361 | 1 | 0.246 | 1.18 | 1.18 |
| Ca–O3 | 2.371 | 1 | 0.247 | 1.19 | 1.19 |
| Ca–O12 | 2.400 | 1 | 0.227 | 1.20 | 1.20 |
| Ca–O14 | 2.478 | 1 | 0.195 | 1.24 | 1.24 |
| Ca–O2 | 2.588 | 1 | 0.147 | 1.27 | 1.32 |

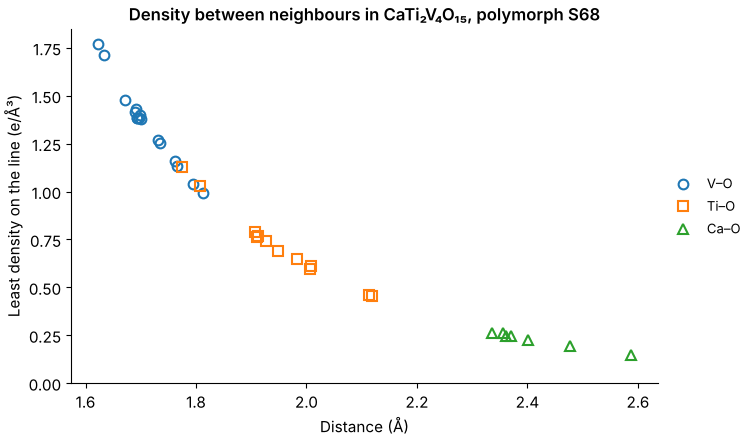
The least electron density on the straight line between each pair of neighbours, against their distance.

This is the density in e/Å³ along the densest contact of each pair of elements, against the share of the way from the first atom to the second.

| Share | V–O, 1.62 Å | Ti–O, 1.77 Å | Ca–O, 2.34 Å |
| --- | --- | --- | --- |
| 0.15 | 25 | 18.1 | 7.36 |
| 0.20 | 13.2 | 10.2 | 5.11 |
| 0.25 | 10 | 7.67 | 3.35 |
| 0.30 | 6.89 | 5.05 | 1.89 |
| 0.35 | 4.42 | 3.09 | 0.994 |
| 0.40 | 2.89 | 1.92 | 0.529 |
| 0.45 | 2.09 | 1.33 | 0.32 |
| 0.50 | 1.79 | 1.13 | 0.262 |
| 0.55 | 1.83 | 1.2 | 0.304 |
| 0.60 | 2.15 | 1.51 | 0.438 |
| 0.65 | 2.72 | 2.06 | 0.705 |
| 0.70 | 3.57 | 2.89 | 1.2 |
| 0.75 | 4.72 | 4.08 | 2.06 |
| 0.80 | 6.1 | 5.59 | 3.48 |
| 0.85 | 8.38 | 7.56 | 5.54 |

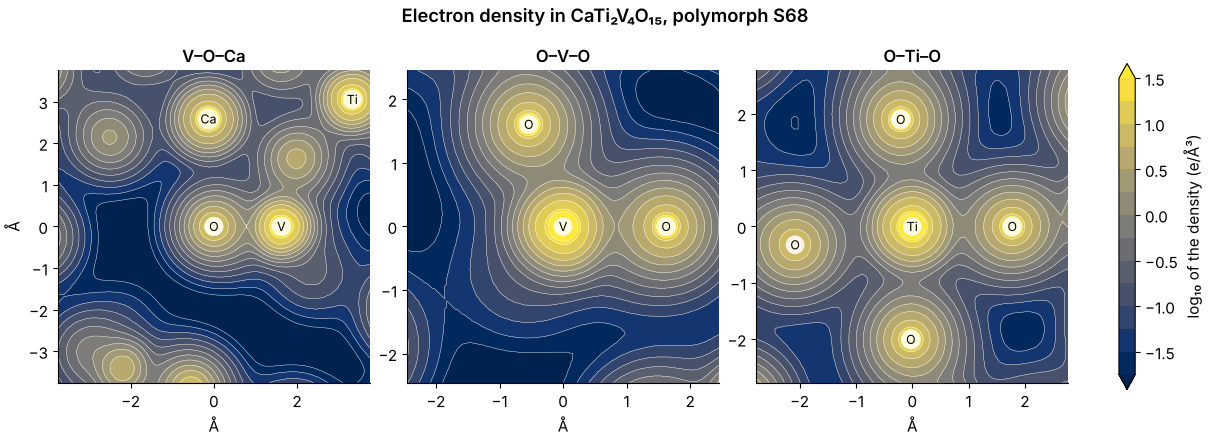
The density of all electrons in planes through V–O–Ca, O–V–O and O–Ti–O, with contours a quarter of a decade apart. Atoms within 0.35 Å of a plane are labelled.

The electron localisation function, ELF, is near 1 where electrons pair, 0.5 in a uniform gas, and near 0 between closed shells. It was found from the smooth valence orbitals on a grid of 32×48×50 points, so it is only qualitative near a nucleus, and means nothing inside the cores. These are its values along the same lines.

| Share | V–O | Ti–O | Ca–O |
| --- | --- | --- | --- |
| 0.25 | 0.71 | 0.81 | 0.86 |
| 0.30 | 0.70 | 0.79 | 0.83 |
| 0.35 | 0.61 | 0.66 | 0.70 |
| 0.40 | 0.47 | 0.44 | 0.38 |
| 0.45 | 0.35 | 0.27 | 0.09 |
| 0.50 | 0.35 | 0.25 | 0.06 |
| 0.55 | 0.48 | 0.42 | 0.21 |
| 0.60 | 0.65 | 0.64 | 0.50 |
| 0.65 | 0.76 | 0.78 | 0.74 |
| 0.70 | 0.78 | 0.83 | 0.85 |
| 0.75 | 0.73 | 0.80 | 0.86 |

| Pair | Mean ELF where the density is least |
| --- | --- |
| V–O | 0.31 |
| Ti–O | 0.20 |
| Ca–O | 0.06 |

Its maxima above 0.6 that lie over 0.45 Å from every nucleus mark bonding pairs, lone pairs, or the closed outer shell of an anion or a cation. One this close to a heavy atom can lie inside its core. In a void with almost no density the function is unreliable. Those over 0.5 Å beyond the nearest atom's covalent radius aren't listed. This is the highest beside each site.

| Nearest site | ELF | Fractional position | Distance (Å) | Next nearest | Its distance (Å) |
| --- | --- | --- | --- | --- | --- |
| Ca | 0.88 | 0.562 0.979 0.980 | 0.61 | O10 | 2.02 |
| O2 | 0.87 | 0.125 0.875 0.900 | 0.58 | V3 | 2.18 |
| O3 | 0.87 | 0.812 0.167 0.120 | 0.56 | V1 | 2.19 |
| O12 | 0.86 | 0.375 0.208 0.880 | 0.66 | Ca | 1.79 |
| O4 | 0.86 | 0.156 0.396 0.100 | 0.57 | V2 | 1.95 |
| O15 | 0.86 | 0.656 0.792 0.140 | 0.59 | Ca | 1.81 |
| O6 | 0.86 | 0.188 0.854 0.600 | 0.59 | V4 | 2.05 |
| O8 | 0.86 | 0.781 0.583 0.880 | 0.57 | V4 | 2.00 |
| O9 | 0.86 | 0.375 0.042 0.180 | 0.60 | Ca | 1.81 |
| O10 | 0.86 | 0.656 0.979 0.800 | 0.60 | Ca | 1.75 |
| O13 | 0.86 | 0.812 0.167 0.380 | 0.61 | V2 | 1.96 |
| Ti1 | 0.85 | 0.406 0.812 0.360 | 0.52 | O9 | 1.60 |
| O14 | 0.85 | 0.781 0.250 0.680 | 0.58 | Ti2 | 1.47 |
| O11 | 0.85 | 0.625 0.812 0.440 | 0.60 | Ti1 | 1.48 |
| O5 | 0.85 | 0.250 0.771 0.260 | 0.62 | Ti1 | 1.59 |
| Ti2 | 0.85 | 0.625 0.271 0.620 | 0.49 | O14 | 1.55 |
| O1 | 0.85 | 0.312 0.250 0.540 | 0.59 | Ti2 | 1.54 |
| O7 | 0.85 | 0.500 0.562 0.540 | 0.60 | Ti1 | 1.52 |
| V1 | 0.83 | 0.000 0.333 0.900 | 0.50 | O3 | 1.53 |
| V4 | 0.83 | 0.875 0.792 0.700 | 0.50 | O6 | 1.57 |
| V3 | 0.83 | 0.031 0.625 0.200 | 0.47 | O5 | 1.58 |
| V2 | 0.83 | 0.250 0.229 0.300 | 0.47 | O4 | 1.60 |

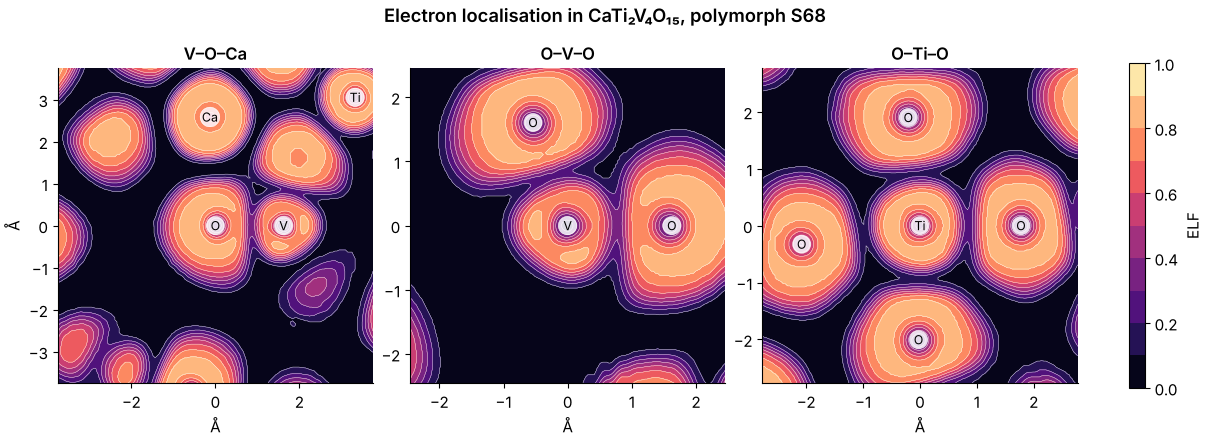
The electron localisation function of the valence electrons in planes through V–O–Ca, O–V–O and O–Ti–O. Atoms within 0.35 Å of a plane are labelled, and values inside their cores mean nothing. Any specks or ragged edges where the density is low are numerical noise.

VASP averages an electron's electrostatic energy in the smooth density over a small sphere round each nucleus. Between atoms of one element, a lower energy tends to bind the core electrons more tightly. It isn't a core level, which also feels exchange and correlation, and the true shape of the atom's own shells inside its sphere. So calculated core levels can split by more or less. These are VASP's values in eV, with the atoms in order of atomic number.

```
 average (electrostatic) potential at core
       1-121.5892       2-121.2143       3-121.2524       4-121.7158       5-121.3648
       6-121.3962       7-121.2500       8-121.6744       9-121.3624      10-121.2801
      11-121.4629      12-121.2658      13-121.5015      14-121.4534      15-121.3906
      16 -99.6945      17-107.7332      18-107.7601      19-105.1335      20-105.4315
      21-105.0485      22-105.2879
```

| Site | Energy at the core (eV) | Below the element's mean (eV) | Madelung potential of the Bader charges (V) | Of the nominal charges (V) |
| --- | --- | --- | --- | --- |
| Ca | -99.695 | 0.00 | -14.99 | -22.56 |
| Ti1 | -107.733 | -0.01 | -25.76 | -46.17 |
| Ti2 | -107.760 | +0.01 | -25.45 | -45.78 |
| V1 | -105.133 | -0.09 | -24.90 | -52.70 |
| V2 | -105.431 | +0.21 | -25.60 | -53.32 |
| V3 | -105.049 | -0.18 | -24.64 | -52.56 |
| V4 | -105.288 | +0.06 | -25.68 | -53.70 |
| O1 | -121.589 | +0.18 | +14.04 | +28.27 |
| O2 | -121.214 | -0.20 | +11.14 | +24.73 |
| O3 | -121.252 | -0.16 | +11.81 | +25.32 |
| O4 | -121.716 | +0.30 | +14.79 | +32.73 |
| O5 | -121.365 | -0.05 | +14.28 | +28.28 |
| O6 | -121.396 | -0.02 | +13.82 | +27.73 |
| O7 | -121.250 | -0.16 | +14.68 | +25.76 |
| O8 | -121.674 | +0.26 | +14.84 | +32.77 |
| O9 | -121.362 | -0.05 | +14.51 | +26.33 |
| O10 | -121.280 | -0.13 | +14.33 | +26.15 |
| O11 | -121.463 | +0.05 | +13.71 | +27.75 |
| O12 | -121.266 | -0.15 | +15.24 | +27.61 |
| O13 | -121.501 | +0.09 | +13.70 | +27.84 |
| O14 | -121.453 | +0.04 | +14.81 | +27.79 |
| O15 | -121.391 | -0.02 | +15.55 | +28.08 |

The Madelung potentials are Ewald sums over point charges at the other nuclei. A higher one binds electrons more tightly, but it leaves out the atom's own charge and the shapes of its neighbours, so it need not follow small shifts. Their energy, E = ½ Σ qV, is -13.42 eV per atom with the Bader charges and -52.47 with the nominal ones.

## Thermal expansion and heat capacity of polymorph S68

The phonons here are calculated in the learned interatomic potential that was used for the structure search.

A harmonic crystal doesn't expand. A real one does because its frequencies change with strain, so that straining it can lower the phonons' free energy at the cost of some elastic energy. Two routes are taken. The first expands to first order about the static structure, which gives every direction. The second finds the least of the free energy over several volumes, which also gives the bulk modulus against temperature, but it keeps the static shape of the cell at each volume. Neither includes the change of frequency that the phonons' own amplitudes bring.

### Polymorph S68

The structure (P1, 22 atoms) was taken from DFT and relaxed again in the learned potential, since phonons need a structure at rest in the forces that are used. Its volume went from 14.146 to 14.280 Å³ per atom, a change of 0.9%, and the furthest that an atom moved within the cell was 0.042 Å. The conventional cell is then a = 5.346, b = 7.886 and c = 8.450 Å, with α = 69.4°, β = 75.8° and γ = 72.6°.

The force constants come from moving each of the 22 atoms of the primitive cell by ±0.02 Å along three axes, in a supercell of 2684 atoms. On a mesh of 12×8×8 wave vectors, which avoids Γ, the frequencies reach 31.68 THz and average 11.95 THz. As interpolated, the lowest is imaginary, at 0.18i THz, and the 0.02% of the modes that are imaginary or under 0.1 THz are left out of every sum.

The softest interpolated modes were calculated again in supercells that hold their wave vectors, which are given in the conventional cell's reciprocal axes.

| q | Atoms in the supercell | Lowest mode as interpolated (THz) | Calculated directly (THz) |
| --- | --- | --- | --- |
| (−1/10, −1/20, −3/10) | 440 | 0.48i | 1.04 |
| (0, 0, 1/5) | 110 | 0.41i | 0.60 |

The mesh's modes are spread as follows, per atom of the crystal. Each mode is divided among the elements by their shares of its kinetic energy.

| Frequency (THz) | All | O | Ca | Ti | V |
| --- | --- | --- | --- | --- | --- |
| 0.00 to 1.06 | 0.0072 | 0.0030 | 0.0005 | 0.0013 | 0.0025 |
| 1.06 to 2.11 | 0.0820 | 0.0426 | 0.0055 | 0.0121 | 0.0218 |
| 2.11 to 3.17 | 0.1948 | 0.1061 | 0.0156 | 0.0240 | 0.0492 |
| 3.17 to 4.22 | 0.2129 | 0.1165 | 0.0164 | 0.0327 | 0.0475 |
| 4.22 to 5.28 | 0.1697 | 0.1059 | 0.0156 | 0.0178 | 0.0305 |
| 5.28 to 6.34 | 0.2008 | 0.1300 | 0.0192 | 0.0210 | 0.0305 |
| 6.34 to 7.39 | 0.2102 | 0.1349 | 0.0223 | 0.0222 | 0.0308 |
| 7.39 to 8.45 | 0.2076 | 0.1432 | 0.0177 | 0.0174 | 0.0294 |
| 8.45 to 9.50 | 0.1813 | 0.1272 | 0.0103 | 0.0194 | 0.0244 |
| 9.50 to 10.56 | 0.2392 | 0.1848 | 0.0067 | 0.0176 | 0.0301 |
| 10.56 to 11.62 | 0.1880 | 0.1485 | 0.0031 | 0.0168 | 0.0195 |
| 11.62 to 12.67 | 0.1673 | 0.1375 | 0.0018 | 0.0142 | 0.0139 |
| 12.67 to 13.73 | 0.1072 | 0.0779 | 0.0005 | 0.0169 | 0.0119 |
| 13.73 to 14.78 | 0.0394 | 0.0216 | 0.0002 | 0.0125 | 0.0052 |
| 14.78 to 15.84 | 0.0191 | 0.0085 | 0.0001 | 0.0082 | 0.0022 |
| 15.84 to 16.90 | 0.0455 | 0.0201 | 0.0002 | 0.0014 | 0.0238 |
| 16.90 to 17.95 | 0.0455 | 0.0229 | 0.0001 | 0.0018 | 0.0206 |
| 17.95 to 19.01 | 0.0406 | 0.0292 | 0.0000 | 0.0028 | 0.0086 |
| 19.01 to 20.06 | 0.0154 | 0.0110 | 0.0000 | 0.0004 | 0.0039 |
| 20.06 to 21.12 | 0.0581 | 0.0393 | 0.0000 | 0.0021 | 0.0167 |
| 21.12 to 22.18 | 0.0414 | 0.0264 | 0.0000 | 0.0012 | 0.0137 |
| 22.18 to 23.23 | 0.0846 | 0.0530 | 0.0001 | 0.0028 | 0.0288 |
| 23.23 to 24.29 | 0.0421 | 0.0271 | 0.0000 | 0.0013 | 0.0137 |
| 24.29 to 25.34 | 0.0457 | 0.0310 | 0.0000 | 0.0009 | 0.0137 |
| 25.34 to 26.40 | 0.0273 | 0.0216 | 0.0001 | 0.0001 | 0.0056 |
| 26.40 to 27.45 | 0.0545 | 0.0463 | 0.0001 | 0.0004 | 0.0076 |
| 27.45 to 28.51 | 0.0775 | 0.0720 | 0.0001 | 0.0009 | 0.0046 |
| 28.51 to 29.57 | 0.0849 | 0.0681 | 0.0000 | 0.0006 | 0.0161 |
| 29.57 to 30.62 | 0.0566 | 0.0452 | 0.0001 | 0.0004 | 0.0109 |
| 30.62 to 31.68 | 0.0530 | 0.0440 | 0.0000 | 0.0015 | 0.0075 |

#### Heat capacity and entropy

With x = hν/kT, a mode adds k·x²eˣ/(eˣ − 1)² to the heat capacity, k[x/(eˣ − 1) − ln(1 − e⁻ˣ)] to the entropy, and hν/2 + kT ln(1 − e⁻ˣ) to the free energy. These are averaged over the mesh, and given per atom. The mean square frequency is 211.65 THz², which corresponds to a Debye temperature of (h/k)·√(5⟨ν²⟩/3) = 901 K.

| T (K) | Free energy (meV) | Energy (meV) | Entropy (k) | Cv (k) | Cv (J/(g K)) |
| --- | --- | --- | --- | --- | --- |
| 0 | 74.14 | 74.14 | 0.0000 | 0.0000 | 0.0000 |
| 30 | 74.10 | 74.23 | 0.0498 | 0.1331 | 0.0420 |
| 40 | 74.04 | 74.39 | 0.1024 | 0.2402 | 0.0758 |
| 50 | 73.92 | 74.65 | 0.1684 | 0.3568 | 0.1126 |
| 75 | 73.35 | 75.74 | 0.3704 | 0.6607 | 0.2085 |
| 100 | 72.31 | 77.48 | 0.6009 | 0.9507 | 0.3001 |
| 125 | 70.75 | 79.81 | 0.8411 | 1.2051 | 0.3804 |
| 150 | 68.68 | 82.65 | 1.0804 | 1.4207 | 0.4484 |
| 200 | 63.03 | 89.53 | 1.5378 | 1.7572 | 0.5546 |
| 250 | 55.49 | 97.67 | 1.9579 | 2.0055 | 0.6330 |
| 300 | 46.21 | 106.73 | 2.3410 | 2.1938 | 0.6924 |
| 350 | 35.36 | 116.51 | 2.6905 | 2.3389 | 0.7382 |
| 400 | 23.07 | 126.84 | 3.0105 | 2.4516 | 0.7738 |
| 450 | 9.46 | 137.60 | 3.3046 | 2.5400 | 0.8017 |
| 500 | −5.37 | 148.70 | 3.5759 | 2.6101 | 0.8238 |
| 600 | −38.33 | 171.66 | 4.0614 | 2.7115 | 0.8558 |
| 700 | −75.19 | 195.34 | 4.4848 | 2.7793 | 0.8772 |
| 800 | −115.49 | 219.50 | 4.8592 | 2.8263 | 0.8920 |
| 900 | −158.83 | 244.01 | 5.1941 | 2.8600 | 0.9027 |
| 1000 | −204.91 | 268.77 | 5.4968 | 2.8849 | 0.9105 |

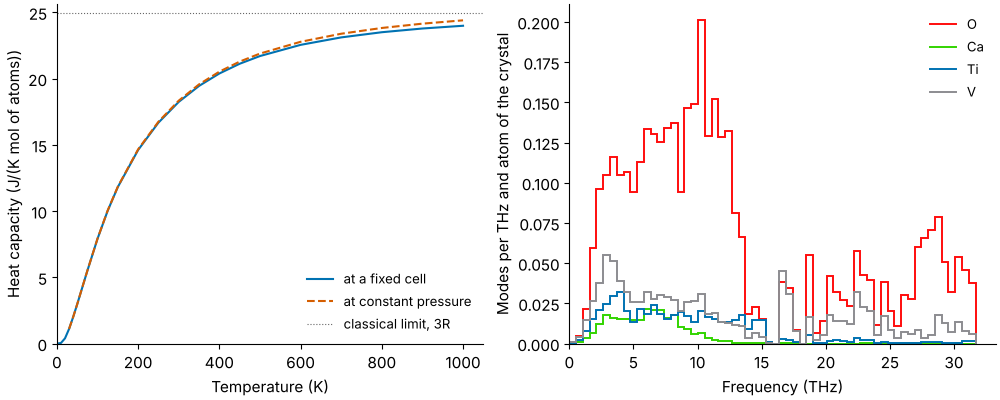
The lattice's heat capacity in S68 (left), and the density of the phonons from which it comes, divided among the elements by their shares of each mode's kinetic energy (right).

#### Stiffness

The cell was strained by ±0.6% in each of the six Voigt directions, with shears as engineering strains, and its atoms were relaxed each time. x, y and z are the Cartesian axes in which the conventional cell's unit vectors are a = (1.000, 0.000, 0.000), b = (0.299, 0.954, 0.000), c = (0.245, 0.292, 0.924). Stresses are in GPa, and positive in tension.

| Strain | xx | yy | zz | yz | xz | xy | Energy (meV/atom) | Largest shift (Å) |
| --- | --- | --- | --- | --- | --- | --- | --- | --- |
| +xx | 0.564 | 0.175 | 0.140 | −0.052 | −0.015 | −0.059 | 0.154 | 0.024 |
| −xx | −0.565 | −0.177 | −0.143 | 0.052 | 0.014 | 0.058 | 0.151 | 0.023 |
| +yy | 0.172 | 0.922 | 0.212 | −0.092 | −0.004 | −0.075 | 0.248 | 0.018 |
| −yy | −0.179 | −0.948 | −0.220 | 0.101 | 0.002 | 0.078 | 0.253 | 0.017 |
| +zz | 0.138 | 0.210 | 0.427 | −0.076 | −0.015 | −0.011 | 0.118 | 0.020 |
| −zz | −0.145 | −0.222 | −0.450 | 0.076 | 0.017 | 0.011 | 0.122 | 0.020 |
| +yz | −0.054 | −0.097 | −0.077 | 0.177 | −0.037 | 0.021 | 0.050 | 0.015 |
| −yz | 0.050 | 0.096 | 0.075 | −0.179 | 0.034 | −0.022 | 0.051 | 0.015 |
| +xz | −0.016 | −0.004 | −0.017 | −0.035 | 0.138 | −0.016 | 0.040 | 0.018 |
| −xz | 0.014 | 0.002 | 0.015 | 0.036 | −0.143 | 0.016 | 0.041 | 0.017 |
| +xy | −0.059 | −0.077 | −0.011 | 0.021 | −0.017 | 0.174 | 0.049 | 0.012 |
| −xy | 0.059 | 0.077 | 0.011 | −0.021 | 0.015 | −0.174 | 0.049 | 0.012 |

Each column of the stiffness is the difference between two such stresses over 0.012. So C₁₁ = (0.564 − (−0.565))/0.012 = 94.1 GPa. Making the matrix symmetric and giving it the relaxed structure's symmetry changes no entry by more than 0.1 GPa.

| C (GPa) | xx | yy | zz | yz | xz | xy |
| --- | --- | --- | --- | --- | --- | --- |
| xx | 94.1 | 29.3 | 23.6 | −8.7 | −2.5 | −9.8 |
| yy | 29.3 | 155.8 | 36.0 | −16.1 | −0.5 | −12.8 |
| zz | 23.6 | 36.0 | 73.1 | −12.7 | −2.7 | −1.8 |
| yz | −8.7 | −16.1 | −12.7 | 29.7 | −5.9 | 3.5 |
| xz | −2.5 | −0.5 | −2.7 | −5.9 | 23.4 | −2.7 |
| xy | −9.8 | −12.8 | −1.8 | 3.5 | −2.7 | 29.0 |

Its least eigenvalue is 17.9 GPa, so it resists every strain. Its inverse is the compliance S, and one over the sum of S's upper left nine entries is the static bulk modulus under even pressure, 43.4 GPa.

#### Grüneisen parameters

The force constants were calculated again in each of the twelve strained cells. A mode with eigenvector e and angular frequency ω then has γᵢ = −⟨e|∂D/∂εᵢ|e⟩/(2ω²) = −∂ln ω/∂εᵢ, where D is the dynamical matrix, and its volume parameter is the mean of γ along x, y and z. The optical modes at Γ are these. Modes within 0.005 THz share their mean. No separate long-range electric term is added to the phonons, so the splitting of longitudinal from transverse optical modes is missing at Γ and rough near it.

| Mode | THz | Mostly | γ xx | γ yy | γ zz | γ volume |
| --- | --- | --- | --- | --- | --- | --- |
| 4 | 2.21 | O 54% | 0.20 | −1.28 | −0.41 | −0.50 |
| 5 | 2.51 | O 63% | −0.23 | −1.66 | −1.34 | −1.07 |
| 6 | 2.63 | O 61% | −1.29 | −1.10 | −0.46 | −0.95 |
| 7 | 2.92 | O 66% | 1.39 | 0.08 | −0.50 | 0.32 |
| 8 | 3.01 | O 69% | −1.62 | −1.58 | −0.33 | −1.18 |
| 9 | 3.40 | O 56% | 1.08 | 0.59 | 0.77 | 0.82 |
| 10 | 3.56 | O 49% | −0.39 | 4.97 | 1.90 | 2.16 |
| 11 | 3.73 | O 56% | 1.51 | 1.34 | 1.14 | 1.33 |
| 12 | 4.17 | O 67% | 0.98 | 0.54 | 0.85 | 0.79 |
| 13 | 4.51 | O 60% | 1.38 | 1.39 | 0.70 | 1.16 |
| 14 | 4.85 | O 56% | 0.51 | 1.00 | 1.32 | 0.94 |
| 15 | 4.93 | O 72% | 0.67 | 0.78 | 1.04 | 0.83 |
| 16 | 5.41 | O 53% | 1.04 | 1.18 | 2.48 | 1.57 |
| 17 | 5.54 | O 72% | 0.56 | 0.92 | 1.23 | 0.90 |
| 18 | 5.74 | O 72% | 0.99 | 0.64 | 0.26 | 0.63 |
| 19 | 5.97 | O 72% | −0.03 | 0.42 | 1.12 | 0.50 |
| 20 | 6.21 | O 72% | 0.10 | −0.04 | 0.73 | 0.26 |
| 21 | 6.32 | O 44% | 0.12 | 1.14 | 1.00 | 0.75 |
| 22 | 6.60 | O 59% | 0.24 | 0.22 | 0.84 | 0.43 |
| 23 | 6.85 | O 65% | −0.23 | 0.32 | 0.65 | 0.24 |
| 24 | 7.11 | O 75% | 0.53 | 0.14 | 0.22 | 0.30 |
| 25 | 7.60 | O 54% | 1.39 | 0.51 | 0.85 | 0.92 |
| 26 | 7.73 | O 57% | 0.72 | 0.38 | 0.38 | 0.49 |
| 27 | 7.87 | O 74% | 0.40 | 0.42 | 0.45 | 0.42 |
| 28 | 8.21 | O 77% | 0.95 | 0.63 | 0.85 | 0.81 |
| 29 | 8.42 | O 62% | 0.95 | 0.46 | 0.95 | 0.79 |
| 30 | 8.75 | O 55% | 0.95 | 0.75 | 0.88 | 0.86 |
| 31 | 9.39 | O 75% | 0.26 | 0.43 | 0.41 | 0.37 |
| 32 | 9.50 | O 76% | 0.49 | 1.73 | 0.50 | 0.91 |
| 33 | 9.67 | O 86% | −0.12 | 0.35 | 0.22 | 0.15 |
| 34 | 10.04 | O 80% | 0.00 | 0.03 | 0.23 | 0.09 |
| 35 | 10.13 | O 76% | 1.14 | 0.51 | 0.48 | 0.71 |
| 36 | 10.26 | O 69% | 0.50 | 0.32 | 0.43 | 0.42 |
| 37 | 10.40 | O 85% | 0.42 | 1.00 | 0.63 | 0.68 |
| 38 | 10.53 | O 84% | 0.79 | 0.34 | 0.38 | 0.51 |
| 39 | 10.95 | O 71% | 0.59 | 0.79 | 0.55 | 0.64 |
| 40 | 11.08 | O 80% | 0.33 | 0.68 | 0.46 | 0.49 |
| 41 | 11.18 | O 81% | 1.11 | 0.26 | 0.32 | 0.56 |
| 42 | 11.46 | O 85% | 0.57 | 0.48 | 0.65 | 0.57 |
| 43 | 11.75 | O 76% | 0.94 | 0.44 | 0.34 | 0.57 |
| 44 | 12.13 | O 80% | 0.75 | 1.19 | 1.02 | 0.99 |
| 45 | 12.36 | O 90% | 0.72 | 1.14 | 0.81 | 0.89 |
| 46 | 12.97 | O 80% | −0.05 | 0.14 | 0.53 | 0.21 |
| 47 | 13.07 | O 65% | 0.19 | 0.75 | 0.32 | 0.42 |
| 48 | 13.38 | O 79% | 0.37 | 0.46 | 0.54 | 0.45 |
| 49 | 13.61 | O 53% | 0.57 | 1.42 | 0.79 | 0.93 |
| 50 | 16.57 | V 53% | 0.43 | 0.64 | 0.36 | 0.47 |
| 51 | 17.38 | O 51% | 0.66 | 1.28 | 0.44 | 0.79 |
| 52 | 18.57 | O 73% | 0.76 | 0.81 | 0.35 | 0.64 |
| 53 | 20.66 | O 66% | 1.08 | 1.10 | 0.35 | 0.84 |
| 54 | 21.14 | O 64% | 0.53 | 1.01 | 0.12 | 0.55 |
| 55 | 21.75 | O 66% | 0.95 | 1.00 | 0.27 | 0.74 |
| 56 | 22.39 | O 61% | 0.23 | 0.50 | 0.28 | 0.34 |
| 57 | 22.54 | O 65% | 0.42 | 0.82 | 0.27 | 0.50 |
| 58 | 22.69 | O 63% | 0.13 | 0.79 | 0.50 | 0.48 |
| 59 | 24.77 | O 67% | 0.14 | 0.71 | 0.13 | 0.33 |
| 60 | 25.91 | O 81% | 0.26 | 0.46 | 0.07 | 0.27 |
| 61 | 27.28 | O 91% | 0.17 | 0.44 | 0.03 | 0.21 |
| 62 | 27.94 | O 93% | 0.23 | 0.52 | 0.05 | 0.27 |
| 63 | 28.85 | O 79% | 0.10 | 0.11 | 0.14 | 0.11 |
| 64 | 29.40 | O 80% | 0.04 | 0.06 | 0.19 | 0.10 |
| 65 | 29.64 | O 88% | 0.27 | 0.18 | 0.21 | 0.22 |
| 66 | 30.96 | O 84% | 0.27 | 0.44 | 0.27 | 0.33 |

Over the whole mesh, with the branches numbered by frequency at each wave vector:

| Branch | Range (THz) | Mean γ | Its standard deviation | Heat capacity at 300 K (k) | Mostly |
| --- | --- | --- | --- | --- | --- |
| 1 | 0.18i to 2.02 | −1.37 | 1.57 | 0.985 | O 51% |
| 2 | 0.38 to 2.40 | −0.84 | 1.43 | 0.992 | O 53% |
| 3 | 0.51 to 2.73 | −1.20 | 1.26 | 0.989 | O 57% |
| 4 | 2.12 to 2.94 | −0.64 | 0.75 | 0.986 | O 53% |
| 5 | 2.37 to 3.11 | −0.09 | 0.59 | 0.984 | O 52% |
| 6 | 2.56 to 3.34 | 0.25 | 0.63 | 0.981 | O 52% |
| 7 | 2.83 to 3.49 | 0.29 | 0.52 | 0.978 | O 53% |
| 8 | 3.07 to 3.73 | 0.39 | 0.50 | 0.975 | O 54% |
| 9 | 3.32 to 4.05 | 0.34 | 0.36 | 0.972 | O 59% |
| 10 | 3.51 to 4.23 | 0.72 | 0.49 | 0.968 | O 54% |
| 11 | 3.70 to 4.44 | 0.66 | 0.46 | 0.964 | O 56% |
| 12 | 3.97 to 4.74 | 0.68 | 0.36 | 0.960 | O 60% |
| 13 | 4.34 to 4.91 | 0.75 | 0.29 | 0.956 | O 62% |
| 14 | 4.48 to 5.20 | 0.81 | 0.36 | 0.950 | O 65% |
| 15 | 4.94 to 5.53 | 0.91 | 0.33 | 0.944 | O 63% |
| 16 | 5.19 to 5.74 | 0.63 | 0.32 | 0.937 | O 64% |
| 17 | 5.45 to 5.97 | 0.47 | 0.28 | 0.933 | O 65% |
| 18 | 5.65 to 6.22 | 0.53 | 0.26 | 0.927 | O 64% |
| 19 | 5.98 to 6.52 | 0.47 | 0.17 | 0.921 | O 67% |
| 20 | 6.16 to 6.67 | 0.51 | 0.17 | 0.917 | O 65% |
| 21 | 6.33 to 6.80 | 0.53 | 0.25 | 0.912 | O 63% |
| 22 | 6.70 to 7.05 | 0.51 | 0.24 | 0.905 | O 64% |
| 23 | 6.92 to 7.33 | 0.53 | 0.26 | 0.899 | O 65% |
| 24 | 7.07 to 7.57 | 0.56 | 0.24 | 0.892 | O 65% |
| 25 | 7.26 to 7.81 | 0.52 | 0.24 | 0.886 | O 68% |
| 26 | 7.63 to 8.05 | 0.52 | 0.25 | 0.880 | O 70% |
| 27 | 7.86 to 8.30 | 0.52 | 0.20 | 0.873 | O 71% |
| 28 | 8.03 to 8.49 | 0.60 | 0.17 | 0.866 | O 68% |
| 29 | 8.18 to 8.76 | 0.65 | 0.19 | 0.859 | O 66% |
| 30 | 8.43 to 9.34 | 0.57 | 0.24 | 0.850 | O 65% |
| 31 | 8.75 to 9.48 | 0.63 | 0.24 | 0.840 | O 71% |
| 32 | 8.95 to 9.68 | 0.49 | 0.25 | 0.834 | O 73% |
| 33 | 9.28 to 9.88 | 0.28 | 0.17 | 0.826 | O 75% |
| 34 | 9.53 to 10.09 | 0.36 | 0.19 | 0.818 | O 78% |
| 35 | 9.68 to 10.29 | 0.51 | 0.15 | 0.811 | O 78% |
| 36 | 9.94 to 10.42 | 0.53 | 0.14 | 0.806 | O 78% |
| 37 | 10.16 to 10.55 | 0.58 | 0.16 | 0.801 | O 78% |
| 38 | 10.20 to 10.87 | 0.61 | 0.14 | 0.794 | O 77% |
| 39 | 10.63 to 11.15 | 0.66 | 0.23 | 0.783 | O 77% |
| 40 | 10.88 to 11.32 | 0.62 | 0.16 | 0.774 | O 78% |
| 41 | 11.12 to 11.66 | 0.78 | 0.19 | 0.766 | O 82% |
| 42 | 11.31 to 11.87 | 0.70 | 0.14 | 0.758 | O 81% |
| 43 | 11.58 to 12.09 | 0.74 | 0.11 | 0.747 | O 82% |
| 44 | 11.92 to 12.33 | 0.76 | 0.11 | 0.737 | O 83% |
| 45 | 12.21 to 12.83 | 0.86 | 0.16 | 0.728 | O 83% |
| 46 | 12.39 to 13.01 | 0.46 | 0.14 | 0.715 | O 81% |
| 47 | 12.68 to 13.42 | 0.51 | 0.11 | 0.701 | O 70% |
| 48 | 13.41 to 14.21 | 0.47 | 0.16 | 0.682 | O 66% |
| 49 | 13.67 to 15.46 | 0.81 | 0.25 | 0.642 | O 49% |
| 50 | 16.47 to 16.78 | 0.49 | 0.02 | 0.575 | V 52% |
| 51 | 17.21 to 17.57 | 0.79 | 0.02 | 0.545 | O 50% |
| 52 | 18.58 to 19.08 | 0.62 | 0.03 | 0.493 | O 72% |
| 53 | 19.90 to 20.66 | 0.85 | 0.03 | 0.445 | O 69% |
| 54 | 20.64 to 21.49 | 0.55 | 0.04 | 0.418 | O 65% |
| 55 | 21.76 to 22.52 | 0.64 | 0.04 | 0.384 | O 63% |
| 56 | 22.40 to 23.34 | 0.46 | 0.08 | 0.363 | O 63% |
| 57 | 22.56 to 23.82 | 0.50 | 0.04 | 0.352 | O 63% |
| 58 | 22.73 to 24.96 | 0.32 | 0.06 | 0.318 | O 67% |
| 59 | 24.60 to 26.64 | 0.26 | 0.03 | 0.282 | O 77% |
| 60 | 26.09 to 27.32 | 0.23 | 0.02 | 0.254 | O 86% |
| 61 | 27.28 to 28.14 | 0.25 | 0.02 | 0.235 | O 94% |
| 62 | 27.96 to 28.87 | 0.21 | 0.04 | 0.224 | O 89% |
| 63 | 28.68 to 29.18 | 0.14 | 0.04 | 0.214 | O 81% |
| 64 | 29.39 to 29.73 | 0.08 | 0.05 | 0.201 | O 79% |
| 65 | 29.64 to 30.86 | 0.24 | 0.04 | 0.185 | O 80% |
| 66 | 30.73 to 31.68 | 0.33 | 0.04 | 0.172 | O 83% |

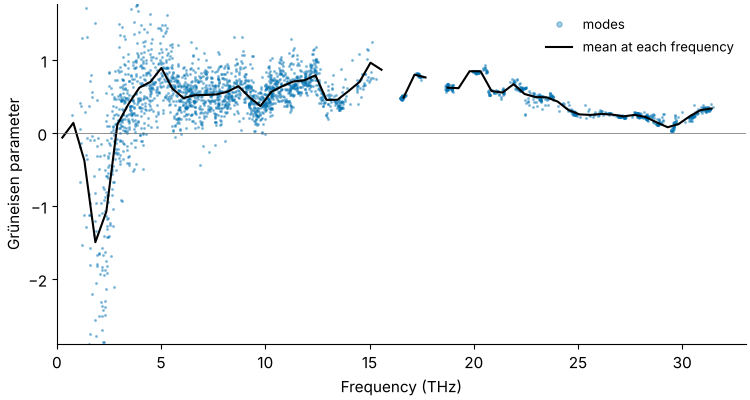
The volume Grüneisen parameters of 2,500 modes of S68 picked at random from the mesh, of which 19 lie outside the plot. A positive one softens as the crystal swells. Modes with a negative one hold 10.3% of the heat capacity at 300 K.

#### Expansion to first order

Warming at a fixed cell builds up a thermal pressure, positive in compression, whose slope with temperature is Σ c·γᵢ/V over the modes, where c is a mode's heat capacity. Letting the cell yield turns that into α = S·Σ c·γ/V. At 300 K, Cv = 2.1938 k per atom and V = 14.280 Å³ per atom, so Cv/V = 2.1211 MPa/K.

| Direction | γ, weighted by heat capacity | Thermal pressure's slope (MPa/K) | α (10⁻⁶/K) |
| --- | --- | --- | --- |
| xx | 0.303 | 0.644 | 3.95 |
| yy | 0.390 | 0.828 | 2.11 |
| zz | 0.556 | 1.179 | 16.78 |
| yz | −0.050 | −0.106 | 11.00 |
| xz | 0.236 | 0.500 | 26.84 |
| xy | −0.029 | −0.061 | 2.38 |

The first three add up to a volume coefficient of 22.8×10⁻⁶/K, and the shears are engineering strains. The tensor's principal values are −5.1, 1.5, 26.4×10⁻⁶/K. Zero-point motion alone swells the static cell by 0.74% in volume. The heat capacity at constant pressure adds T·V·α·C·α, which is 0.0112 k per atom at 300 K.

| T (K) | γ = αBV/Cv | α along a (10⁻⁶/K) | along b | along c | α volume | Volume over the static one (%) | Cp (J/(K mol of atoms)) |
| --- | --- | --- | --- | --- | --- | --- | --- |
| 30 | 0.131 | −1.29 | −1.11 | 4.44 | 0.39 | 0.740 | 1.107 |
| 40 | 0.207 | −1.63 | −1.41 | 6.73 | 1.11 | 0.741 | 1.998 |
| 50 | 0.277 | −1.72 | −1.49 | 8.79 | 2.20 | 0.742 | 2.969 |
| 75 | 0.380 | −1.33 | −1.21 | 12.93 | 5.59 | 0.752 | 5.500 |
| 100 | 0.426 | −0.53 | −0.62 | 15.95 | 9.03 | 0.770 | 7.918 |
| 125 | 0.449 | 0.34 | 0.02 | 18.17 | 12.07 | 0.797 | 10.041 |
| 150 | 0.461 | 1.13 | 0.63 | 19.81 | 14.61 | 0.830 | 11.841 |
| 200 | 0.470 | 2.40 | 1.64 | 21.95 | 18.42 | 0.914 | 14.659 |
| 250 | 0.470 | 3.30 | 2.39 | 23.21 | 21.01 | 1.013 | 16.745 |
| 300 | 0.467 | 3.95 | 2.95 | 23.99 | 22.83 | 1.122 | 18.334 |
| 350 | 0.463 | 4.42 | 3.37 | 24.49 | 24.14 | 1.240 | 19.563 |
| 400 | 0.459 | 4.77 | 3.68 | 24.84 | 25.11 | 1.363 | 20.523 |
| 450 | 0.456 | 5.04 | 3.92 | 25.09 | 25.84 | 1.491 | 21.281 |
| 500 | 0.454 | 5.24 | 4.10 | 25.27 | 26.40 | 1.621 | 21.887 |
| 600 | 0.450 | 5.52 | 4.36 | 25.52 | 27.18 | 1.890 | 22.776 |
| 700 | 0.447 | 5.70 | 4.53 | 25.67 | 27.69 | 2.164 | 23.385 |
| 800 | 0.445 | 5.83 | 4.64 | 25.77 | 28.03 | 2.443 | 23.820 |
| 900 | 0.444 | 5.92 | 4.73 | 25.84 | 28.28 | 2.724 | 24.145 |
| 1000 | 0.442 | 5.98 | 4.79 | 25.89 | 28.45 | 3.008 | 24.397 |

Under 30 K the mesh is too coarse for the few modes that count.

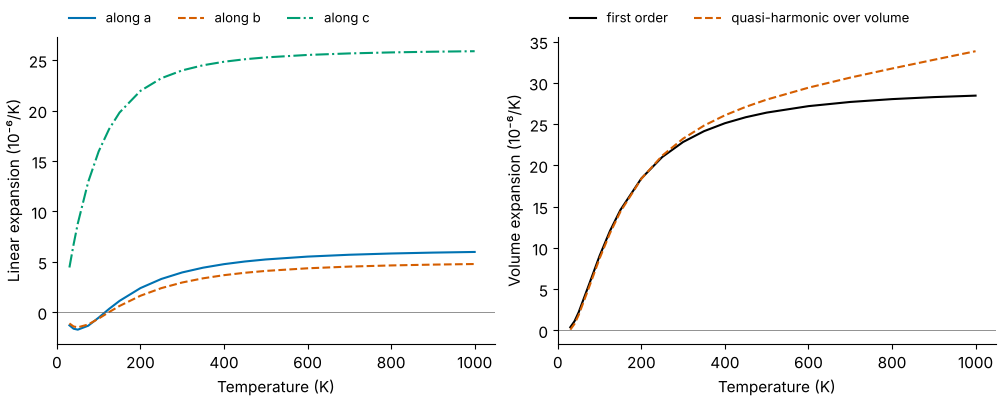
The coefficients of thermal expansion of S68, along the conventional cell's axes to first order (left) and of its volume (right). The quasi-harmonic curve ends where its least free energy leaves the volumes in the fit, or at 1,000 K.

#### The quasi-harmonic approximation over volume

At each of these volumes the cell's shape and the atoms were relaxed in the static potential, and the phonons were calculated again. Energies are in meV per atom, the static one being measured from the static minimum.

| Change (%) | Volume (Å³/atom) | Static energy | Static pressure (GPa) | Lowest mode (THz) | Mean (THz) | Phonons' free energy at 0 K | 300 K | 600 K | 900 K | In the fit |
| --- | --- | --- | --- | --- | --- | --- | --- | --- | --- | --- |
| −3.5 | 13.780 | 2.55 | 1.696 | 0.11 | 12.117 | 75.17 | 47.64 | −36.00 | −155.50 | yes |
| −2.0 | 13.994 | 0.81 | 0.926 | 0.09 | 12.044 | 74.72 | 47.03 | −36.99 | −156.91 | yes |
| −1.0 | 14.137 | 0.20 | 0.449 | 0.10i | 11.997 | 74.42 | 46.63 | −37.64 | −157.84 | yes |
| 0.0 | 14.280 | 0.00 | 0.000 | 0.19i | 11.951 | 74.14 | 46.21 | −38.33 | −158.83 | yes |
| 1.0 | 14.423 | 0.19 | −0.419 | 0.34i | 11.905 | 73.85 | 45.77 | −39.07 | −159.90 | yes |
| 2.0 | 14.566 | 0.74 | −0.812 | 0.36i | 11.861 | 73.58 | 45.34 | −39.81 | −160.96 | yes |
| 3.5 | 14.780 | 2.19 | −1.354 | 0.42i | 11.797 | 73.18 | 44.72 | −40.87 | −162.49 | yes |
| 5.0 | 14.994 | 4.34 | −1.846 | 0.49i | 11.737 | 72.81 | 44.09 | −41.95 | −164.06 | yes |
| 7.0 | 15.280 | 8.15 | −2.417 | 0.58i | 11.665 | 72.36 | 43.32 | −43.28 | −165.98 | yes |
| 9.5 | 15.637 | 7.36 | −3.283 | 0.65i | 11.555 | 71.68 | 42.39 | −44.78 | −168.13 | no |

Modes that are imaginary or under 0.1 THz are left out of the sums, and take their entropy with them. So the fit uses the longest run of volumes round the static one in which a real lowest mode keeps a third of its frequency, the share that is left out changes by under 0.05%, the cell relaxed, and the results lie on smooth curves.

The static energy is fitted by a third-order Birch–Murnaghan curve, which gives the calculated pressures within 0.01 GPa, and the phonons' free energy by a parabola, which misses it at 300 K by at most 0.026 meV per atom. Their sum F is least at the equilibrium volume. There B = V·∂²F/∂V², α = (∂s/∂V)/B with s the entropy, and Cp = Cv + T·V·B·α².

| T (K) | Volume (Å³/atom) | B (GPa) | α volume (10⁻⁶/K) | The same to first order | Cp (J/(K mol of atoms)) |
| --- | --- | --- | --- | --- | --- |
| 0 | 14.3849 | 42.5 | 0.0 | 0.0 | 0.000 |
| 50 | 14.3852 | 42.5 | 1.9 | 2.2 | 2.985 |
| 75 | 14.3864 | 42.4 | 5.3 | 5.6 | 5.525 |
| 100 | 14.3890 | 42.2 | 8.7 | 9.0 | 7.945 |
| 125 | 14.3927 | 42.1 | 11.8 | 12.1 | 10.068 |
| 150 | 14.3976 | 41.9 | 14.4 | 14.6 | 11.866 |
| 200 | 14.4092 | 41.6 | 18.4 | 18.4 | 14.677 |
| 250 | 14.4239 | 41.2 | 21.2 | 21.0 | 16.755 |
| 300 | 14.4396 | 40.9 | 23.2 | 22.8 | 18.336 |
| 350 | 14.4572 | 40.5 | 24.8 | 24.1 | 19.558 |
| 400 | 14.4756 | 40.1 | 26.1 | 25.1 | 20.512 |
| 450 | 14.4947 | 39.7 | 27.1 | 25.8 | 21.264 |
| 500 | 14.5149 | 39.3 | 28.0 | 26.4 | 21.865 |
| 600 | 14.5566 | 38.6 | 29.4 | 27.2 | 22.746 |
| 700 | 14.6004 | 37.8 | 30.6 | 27.7 | 23.349 |
| 800 | 14.6458 | 37.0 | 31.7 | 28.0 | 23.782 |
| 900 | 14.6934 | 36.1 | 32.8 | 28.3 | 24.107 |
| 1000 | 14.7425 | 35.3 | 33.8 | 28.5 | 24.362 |

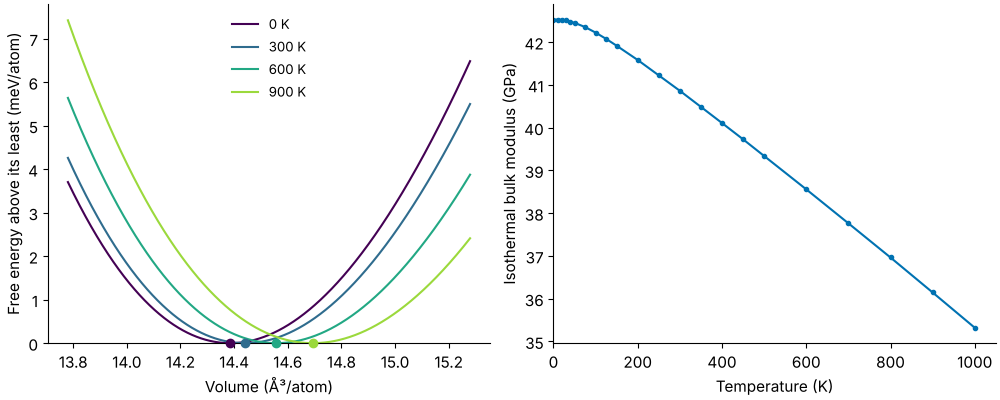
The fitted quasi-harmonic free energy of S68 against volume, each curve measured from its own lowest value, with a dot on each minimum that lies inside the range (left). The bulk modulus is the curvature at the minimum (right).

#### Error bars

The first-order calculation was repeated with a supercell of 1188 atoms, a mesh of 8×6×6 and strains of ±1.0%. Its lowest mode is 0.82i THz. At 300 K the two runs give the following.

| Run | α along a (10⁻⁶/K) | along b | along c | α volume | γ = αBV/Cv | Static B (GPa) | Cp (J/(K mol of atoms)) | Entropy (J/(K mol of atoms)) |
| --- | --- | --- | --- | --- | --- | --- | --- | --- |
| Main | 3.95 | 2.95 | 23.99 | 22.83 | 0.47 | 43.37 | 18.33 | 19.46 |
| Repeated | 3.86 | 2.88 | 24.44 | 22.87 | 0.47 | 43.38 | 18.33 | 19.48 |

The fit over volume was repeated without an outer volume.

| Fit | B (GPa) | α volume (10⁻⁶/K) |
| --- | --- | --- |
| All volumes | 40.86 | 23.24 |
| Without the smallest | 41.16 | 23.48 |
| Without the largest | 40.44 | 23.82 |

| Value | Source | Arithmetic | Change |
| --- | --- | --- | --- |
| Volume expansion, first order (10⁻⁶/K) | supercell, mesh and strain | 22.87 − 22.83 | 0.04 |
| Volume expansion, first order (10⁻⁶/K) | the two theories | 23.24 − 22.83 | 0.41 |
| Volume expansion, quasi-harmonic over volume (10⁻⁶/K) | the two theories | 22.83 − 23.24 | −0.41 |
| Volume expansion, quasi-harmonic over volume (10⁻⁶/K) | the fit's range | 23.82 − 23.24 | 0.58 |
| Grüneisen parameter, αBV/Cv | supercell, mesh and strain | 0.47 − 0.47 | 0.00 |
| Grüneisen parameter, αBV/Cv | the two theories | 0.41 × 0.0204, which is BV/Cv in 10⁶ K | 0.01 |
| Cp (J/(K mol of atoms)) | supercell, mesh and strain | 18.33 − 18.33 | 0.00 |
| Cp (J/(K mol of atoms)) | the expansion's bar | 2 × 0.41/33.04 × 0.09, which is Cp − Cv; 33.04 is the sum of the principal expansions without their signs | 0.00 |
| Vibrational entropy (J/(K mol of atoms)) | supercell, mesh and strain | 19.48 − 19.46 | 0.02 |
| Static bulk modulus (GPa) | supercell, mesh and strain | 43.38 − 43.37 | 0.01 |
| Bulk modulus, quasi-harmonic over volume (GPa) | the fit's range | 40.44 − 40.86 | −0.42 |

A value's bar is the root of the sum of the squares of its changes, and at least one in the last place that is printed.

### The polymorph's values

| At 300 K | Value | Error bar | The bar covers |
| --- | --- | --- | --- |
| Volume expansion, first order (10⁻⁶/K) | 22.8 | ±0.4 | supercell, mesh and strain; the two theories |
| Volume expansion, quasi-harmonic over volume (10⁻⁶/K) | 23.2 | ±0.7 | the two theories; the fit's range |
| Grüneisen parameter, αBV/Cv | 0.47 | ±0.01 | supercell, mesh and strain; the two theories |
| Cp (J/(K mol of atoms)) | 18.33 | ±0.01 | supercell, mesh and strain; the expansion's bar |
| Vibrational entropy (J/(K mol of atoms)) | 19.46 | ±0.02 | supercell, mesh and strain |
| Static bulk modulus (GPa) | 43.4 | ±0.1 | supercell, mesh and strain |
| Bulk modulus, quasi-harmonic over volume (GPa) | 40.9 | ±0.4 | the fit's range |
| Cp (J/(g K)) | 0.696 | ±0.001 | supercell, mesh and strain; the expansion's bar |
| Debye temperature of the hot limit, from the mean square frequency (K) | 901 | not calculated | nothing |

The linear expansion of S68 at 300 K, to first order and in 10⁻⁶/K, is:

| Run | Along a | Along b | Along c | Least principal value | Middle | Greatest |
| --- | --- | --- | --- | --- | --- | --- |
| Main | 4.0 | 3.0 | 24.0 | −5.1 | 1.5 | 26.4 |
| Repeated with other settings | 3.9 | 2.9 | 24.4 | −5.5 | 1.5 | 26.9 |

As a test, six supercells were drawn from the harmonic phonons' own distribution of displacements, with zero-point motion. This is the rms force that the harmonic constants miss in them, as a share of the whole, at the first of 100, 300 and 600 K where it passes 40%. The test's supercell is smaller than the phonons', and has harmonic constants of its own. A large share need not shift an element's mean frequency much.

| T (K) | All atoms of S68 | O | Ca | Ti | V |
| --- | --- | --- | --- | --- | --- |
| 600 | 37% | 38% | 50% | 48% | 31% |

No bar covers anharmonicity beyond the quasi-harmonic level or the functional's error. With the force constants interpolated between the supercell's own wave vectors, S68 has imaginary modes down to 0.48i THz, which are left out of any sum that meets them. At q = (−1/10, −1/20, −3/10) in the conventional cell's reciprocal axes, interpolation gives 0.48i THz, and a supercell that holds that wave vector gives 1.04 THz. So that mode is an artefact of the interpolation. False softness tends to overstate the atoms' thermal motion, and makes other values that hang on the lowest modes less sure. For Ca in S68 50% of the rms force isn't harmonic at 600 K, so that element's motion is rough from there. No separate long-range electric term is added to the phonons, so the splitting of longitudinal from transverse optical modes is missing at Γ and rough near it. Values above room temperature assume that the phase survives.

The route over volume fits a parabola to the phonons' free energy and entropy. On the same volumes, other polynomials give:

| T (K) | Fit | Volume expansion (10⁻⁶/K) | Bulk modulus (GPa) |
| --- | --- | --- | --- |
| 300 | Parabola, as above | 23.2 | 40.9 |
| 300 | Cubic | 24.4 | 40.6 |
| 300 | Quartic | 24.5 | 40.4 |

So these quasi-harmonic values hang on the fit's order, which no bar covers. The higher orders also follow the noise more, so they don't replace the parabola's.

Further known sources of error: the form of the fit or interpolation.

## Thermal conductivity of the lattice of polymorph S68

The phonons here are calculated in the learned interatomic potential that was used for the structure search.

Phonons carry heat in two ways. Each mode travels as a particle until it is scattered, which gives κ = Σ c·v·v·τ/V from its heat capacity c, group velocity v and lifetime τ. Where branches lie closer together than their widths, heat also passes between them like a wave. That second part, the coherence, comes from the terms of the Green–Kubo formula that join two different branches at one wave vector, each weighted by a Lorentzian of their difference in frequency with the sum of their widths. It is negligible in simple crystals, but its share grows with temperature, and it can dominate in large or soft cells. Both need the modes' widths, and so the cubic part of the energy.

### Polymorph S68

The structure (22 atoms in the primitive cell) is at rest in the potential, and its harmonic constants come from a supercell of 2684 atoms.

#### How anharmonic it is

Six supercells were drawn at each temperature from the harmonic phonons' own distribution of displacements, with zero-point motion and without modes under 0.3 THz. The measure is the rms of the force that the harmonic constants miss, over the rms of the whole force. The test's supercell is smaller than the phonons', and has harmonic constants of its own. Perturbation theory is taken here to be rough where that passes 0.4.

| T (K) | All atoms | O | Ca | Ti | V |
| --- | --- | --- | --- | --- | --- |
| 100 | 0.184 | 0.174 | 0.234 | 0.252 | 0.182 |
| 300 | 0.268 | 0.260 | 0.355 | 0.387 | 0.245 |
| 600 | 0.366 | 0.380 | 0.496 | 0.476 | 0.305 |

#### Third-order force constants

Each atom of the primitive cell was moved by ±0.03 Å along each axis, together with each atom within 5.21 Å of it, in a supercell of 154 atoms. That took 32,688 supercells. From the force F on a third atom, Φ = −[F(+,+) − F(+,−) − F(−,+) + F(−,−)]/(4h²), where h is the step. The constants were kept for the 17,866 ordered sets of three atoms, the first in the primitive cell, that all lie within that range of one another. They should not depend on the order of the three, and averaging over the orders changed them by 0.23%. They should also sum to zero over any one atom, since moving the whole crystal costs nothing. The cut-off breaks that rule slightly, and restoring it changed them by 1.78%.

#### Widths

A mode decays into two others, or merges with one, at a rate given by the golden rule, and its width is that rate over 2π. The sum runs over a mesh of 324 wave vectors, of which 164 are distinct, with tetrahedra for the conservation of energy. Natural isotopes add a width that doesn't depend on temperature. Widths here are full widths in THz, and a lifetime is τ = 1/(2π × width). These are the optical modes at Γ. The rule fails for a mode that is wider than its frequency, and overstates the isotopes' width in a flat branch. No separate long-range electric term is added to the phonons, so the splitting of longitudinal from transverse optical modes is missing at Γ and rough near it.

| Mode | THz | Width at 100 K | 300 K | 600 K | From isotopes | Lifetime at 300 K (ps) |
| --- | --- | --- | --- | --- | --- | --- |
| 4 | 2.21 | 0.0392 | 0.1613 | 0.3375 | 0.0000 | 0.986 |
| 5 | 2.51 | 0.0252 | 0.1104 | 0.2337 | 0.0001 | 1.44 |
| 6 | 2.63 | 0.0322 | 0.1647 | 0.3591 | 0.0001 | 0.966 |
| 7 | 2.92 | 0.0241 | 0.1061 | 0.2245 | 0.0001 | 1.50 |
| 8 | 3.01 | 0.0262 | 0.1372 | 0.2979 | 0.0001 | 1.16 |
| 9 | 3.40 | 0.0253 | 0.1109 | 0.2361 | 0.0001 | 1.43 |
| 10 | 3.56 | 0.0737 | 0.3325 | 0.7155 | 0.0004 | 0.478 |
| 11 | 3.73 | 0.0705 | 0.2652 | 0.5500 | 0.0002 | 0.599 |
| 12 | 4.17 | 0.0612 | 0.2384 | 0.4984 | 0.0001 | 0.667 |
| 13 | 4.51 | 0.0889 | 0.3250 | 0.6756 | 0.0008 | 0.489 |
| 14 | 4.85 | 0.0863 | 0.3145 | 0.6517 | 0.0006 | 0.505 |
| 15 | 4.93 | 0.0694 | 0.2733 | 0.5728 | 0.0002 | 0.582 |
| 16 | 5.41 | 0.1046 | 0.4366 | 0.9299 | 0.0007 | 0.364 |
| 17 | 5.54 | 0.0669 | 0.2765 | 0.5845 | 0.0005 | 0.575 |
| 18 | 5.74 | 0.1245 | 0.4391 | 0.9111 | 0.0002 | 0.362 |
| 19 | 5.97 | 0.1240 | 0.4286 | 0.8863 | 0.0002 | 0.371 |
| 20 | 6.21 | 0.1006 | 0.3676 | 0.7659 | 0.0007 | 0.432 |
| 21 | 6.32 | 0.1166 | 0.4145 | 0.8634 | 0.0012 | 0.383 |
| 22 | 6.60 | 0.0883 | 0.3258 | 0.6801 | 0.0017 | 0.486 |
| 23 | 6.85 | 0.1235 | 0.4056 | 0.8317 | 0.0018 | 0.391 |
| 24 | 7.11 | 0.0818 | 0.2864 | 0.5945 | 0.0006 | 0.555 |
| 25 | 7.60 | 0.1043 | 0.3752 | 0.7814 | 0.0013 | 0.423 |
| 26 | 7.73 | 0.1257 | 0.4120 | 0.8470 | 0.0005 | 0.386 |
| 27 | 7.87 | 0.0689 | 0.2379 | 0.4935 | 0.0008 | 0.667 |
| 28 | 8.21 | 0.1320 | 0.4169 | 0.8560 | 0.0010 | 0.381 |
| 29 | 8.42 | 0.1281 | 0.4007 | 0.8226 | 0.0010 | 0.396 |
| 30 | 8.75 | 0.1309 | 0.4016 | 0.8250 | 0.0020 | 0.394 |
| 31 | 9.39 | 0.1026 | 0.3116 | 0.6359 | 0.0012 | 0.509 |
| 32 | 9.50 | 0.1960 | 0.5480 | 1.1030 | 0.0006 | 0.290 |
| 33 | 9.67 | 0.0971 | 0.2992 | 0.6169 | 0.0007 | 0.531 |
| 34 | 10.04 | 0.1008 | 0.3039 | 0.6229 | 0.0016 | 0.521 |
| 35 | 10.13 | 0.1095 | 0.3013 | 0.6060 | 0.0012 | 0.526 |
| 36 | 10.26 | 0.1002 | 0.2797 | 0.5659 | 0.0017 | 0.566 |
| 37 | 10.40 | 0.1173 | 0.3442 | 0.7034 | 0.0009 | 0.461 |
| 38 | 10.53 | 0.1050 | 0.2839 | 0.5788 | 0.0007 | 0.559 |
| 39 | 10.95 | 0.1559 | 0.4013 | 0.8037 | 0.0014 | 0.395 |
| 40 | 11.08 | 0.1364 | 0.3764 | 0.7608 | 0.0013 | 0.421 |
| 41 | 11.18 | 0.1429 | 0.3671 | 0.7369 | 0.0009 | 0.432 |
| 42 | 11.46 | 0.1333 | 0.3302 | 0.6578 | 0.0013 | 0.480 |
| 43 | 11.75 | 0.2051 | 0.5113 | 1.0340 | 0.0015 | 0.310 |
| 44 | 12.13 | 0.1892 | 0.4690 | 0.9535 | 0.0031 | 0.337 |
| 45 | 12.36 | 0.2444 | 0.5748 | 1.1470 | 0.0038 | 0.275 |
| 46 | 12.97 | 0.1839 | 0.3958 | 0.7655 | 0.0026 | 0.400 |
| 47 | 13.07 | 0.2852 | 0.7129 | 1.4271 | 0.0037 | 0.222 |
| 48 | 13.38 | 0.2991 | 0.6801 | 1.3445 | 0.0030 | 0.233 |
| 49 | 13.61 | 0.5276 | 1.2495 | 2.4680 | 0.0103 | 0.126 |
| 50 | 16.57 | 0.2634 | 0.5679 | 1.1275 | 0.0050 | 0.278 |
| 51 | 17.38 | 0.2042 | 0.4467 | 0.8962 | 0.0179 | 0.343 |
| 52 | 18.57 | 0.5503 | 1.2017 | 2.3609 | 0.0000 | 0.132 |
| 53 | 20.66 | 0.2204 | 0.4895 | 0.9596 | 0.0002 | 0.325 |
| 54 | 21.14 | 0.2429 | 0.5297 | 1.0468 | 0.0024 | 0.299 |
| 55 | 21.75 | 0.2416 | 0.5290 | 1.0386 | 0.0000 | 0.301 |
| 56 | 22.39 | 0.3746 | 0.7539 | 1.4347 | 0.0007 | 0.211 |
| 57 | 22.54 | 0.2346 | 0.4978 | 0.9713 | 0.0021 | 0.318 |
| 58 | 22.69 | 0.3097 | 0.6553 | 1.2640 | 0.0023 | 0.242 |
| 59 | 24.77 | 0.3091 | 0.6090 | 1.1431 | 0.0056 | 0.259 |
| 60 | 25.91 | 0.3814 | 0.6352 | 1.1284 | 0.0012 | 0.250 |
| 61 | 27.28 | 0.5227 | 0.7672 | 1.3018 | 0.0029 | 0.207 |
| 62 | 27.94 | 0.2645 | 0.4241 | 0.7373 | 0.0092 | 0.367 |
| 63 | 28.85 | 0.0926 | 0.1431 | 0.2452 | 0.0479 | 0.833 |
| 64 | 29.40 | 0.1326 | 0.2039 | 0.3480 | 0.0000 | 0.780 |
| 65 | 29.64 | 0.2056 | 0.3111 | 0.5274 | 0.0091 | 0.497 |
| 66 | 30.96 | 0.2951 | 0.3969 | 0.6427 | 0.0051 | 0.396 |

Over the whole mesh at 300 K, with the branches numbered by frequency and the means weighted by heat capacity:

| Branch | Mean THz | Heat capacity (kJ/(m³ K)) | Mean speed (km/s) | Mean width (THz) | Particle conductivity (mW/(m K)) |
| --- | --- | --- | --- | --- | --- |
| 1 | 1.52 | 43.0 | 1.949 | 0.0835 | 382.4 |
| 2 | 1.87 | 43.5 | 1.634 | 0.0819 | 296.8 |
| 3 | 2.24 | 43.3 | 1.524 | 0.1023 | 220.6 |
| 4 | 2.55 | 43.3 | 1.110 | 0.1141 | 43.6 |
| 5 | 2.77 | 43.2 | 1.050 | 0.1146 | 32.8 |
| 6 | 3.00 | 43.1 | 0.977 | 0.1338 | 27.4 |
| 7 | 3.22 | 43.0 | 0.786 | 0.1381 | 17.7 |
| 8 | 3.43 | 42.9 | 0.792 | 0.1520 | 13.4 |
| 9 | 3.66 | 42.7 | 0.941 | 0.1601 | 15.8 |
| 10 | 3.89 | 42.6 | 0.898 | 0.1928 | 12.3 |
| 11 | 4.13 | 42.4 | 0.767 | 0.2162 | 8.0 |
| 12 | 4.37 | 42.2 | 0.831 | 0.2107 | 9.7 |
| 13 | 4.62 | 42.0 | 0.826 | 0.2667 | 7.3 |
| 14 | 4.92 | 41.7 | 0.787 | 0.3002 | 5.8 |
| 15 | 5.22 | 41.5 | 0.744 | 0.2987 | 5.2 |
| 16 | 5.52 | 41.2 | 0.764 | 0.3094 | 5.0 |
| 17 | 5.74 | 41.0 | 0.821 | 0.3023 | 6.3 |
| 18 | 5.99 | 40.7 | 0.773 | 0.3060 | 5.1 |
| 19 | 6.22 | 40.5 | 0.606 | 0.2845 | 3.6 |
| 20 | 6.40 | 40.3 | 0.656 | 0.3065 | 3.8 |
| 21 | 6.61 | 40.1 | 0.705 | 0.3186 | 4.2 |
| 22 | 6.87 | 39.8 | 0.630 | 0.3239 | 3.1 |
| 23 | 7.10 | 39.5 | 0.685 | 0.3232 | 3.7 |
| 24 | 7.35 | 39.2 | 0.763 | 0.3387 | 4.5 |
| 25 | 7.59 | 38.9 | 0.756 | 0.3380 | 4.6 |
| 26 | 7.80 | 38.7 | 0.654 | 0.3406 | 3.6 |
| 27 | 8.04 | 38.4 | 0.609 | 0.3301 | 3.0 |
| 28 | 8.28 | 38.1 | 0.676 | 0.3533 | 3.4 |
| 29 | 8.49 | 37.8 | 0.808 | 0.4128 | 4.2 |
| 30 | 8.80 | 37.3 | 1.216 | 0.3947 | 10.7 |
| 31 | 9.12 | 36.9 | 0.872 | 0.3811 | 6.0 |
| 32 | 9.32 | 36.6 | 0.834 | 0.3545 | 5.1 |
| 33 | 9.56 | 36.3 | 0.795 | 0.3322 | 4.4 |
| 34 | 9.82 | 35.9 | 0.708 | 0.3507 | 3.5 |
| 35 | 10.01 | 35.6 | 0.632 | 0.3917 | 2.5 |
| 36 | 10.17 | 35.4 | 0.544 | 0.3964 | 1.8 |
| 37 | 10.32 | 35.2 | 0.485 | 0.3826 | 1.7 |
| 38 | 10.53 | 34.9 | 0.719 | 0.3972 | 2.9 |
| 39 | 10.83 | 34.4 | 0.663 | 0.4582 | 2.5 |
| 40 | 11.08 | 34.0 | 0.752 | 0.4143 | 3.0 |
| 41 | 11.34 | 33.7 | 0.663 | 0.4468 | 2.3 |
| 42 | 11.56 | 33.3 | 0.724 | 0.4605 | 2.6 |
| 43 | 11.85 | 32.8 | 0.646 | 0.5113 | 1.8 |
| 44 | 12.13 | 32.4 | 0.563 | 0.5591 | 1.3 |
| 45 | 12.40 | 32.0 | 0.580 | 0.5734 | 1.4 |
| 46 | 12.74 | 31.4 | 0.602 | 0.5216 | 1.4 |
| 47 | 13.13 | 30.8 | 0.940 | 0.7154 | 2.6 |
| 48 | 13.66 | 30.0 | 0.950 | 0.8130 | 2.6 |
| 49 | 14.71 | 28.2 | 1.930 | 1.2276 | 6.3 |
| 50 | 16.55 | 25.3 | 0.287 | 0.5411 | 0.3 |
| 51 | 17.36 | 24.0 | 0.448 | 0.4978 | 0.6 |
| 52 | 18.84 | 21.7 | 0.454 | 1.2457 | 0.2 |
| 53 | 20.25 | 19.6 | 0.793 | 0.5641 | 1.4 |
| 54 | 21.08 | 18.4 | 1.006 | 0.5678 | 2.3 |
| 55 | 22.19 | 16.9 | 0.774 | 0.5998 | 1.2 |
| 56 | 22.89 | 15.9 | 0.977 | 0.5440 | 1.9 |
| 57 | 23.25 | 15.5 | 1.256 | 0.5778 | 2.9 |
| 58 | 24.47 | 14.0 | 1.707 | 0.5826 | 8.4 |
| 59 | 25.85 | 12.4 | 2.574 | 0.5239 | 12.7 |
| 60 | 27.04 | 11.2 | 1.084 | 0.7007 | 6.1 |
| 61 | 27.88 | 10.3 | 0.740 | 0.5427 | 1.2 |
| 62 | 28.40 | 9.9 | 1.063 | 0.4564 | 2.6 |
| 63 | 28.90 | 9.4 | 0.621 | 0.2261 | 1.2 |
| 64 | 29.56 | 8.8 | 0.388 | 0.2193 | 0.4 |
| 65 | 30.45 | 8.1 | 1.194 | 0.2755 | 5.4 |
| 66 | 31.16 | 7.6 | 1.157 | 0.4610 | 1.7 |

The heat capacity comes to 2.12 MJ/(m³ K), and the last column to 1.27 W/(m K). The mean mode moves at 0.86 km/s and has a width of 0.36 THz, against a mean spacing between branches of 31.68/66 = 0.48 THz. Weighted by the particle conductivity, the median speed is 3.24 km/s, the median lifetime 4.0 ps and the median mean free path 15 nm.

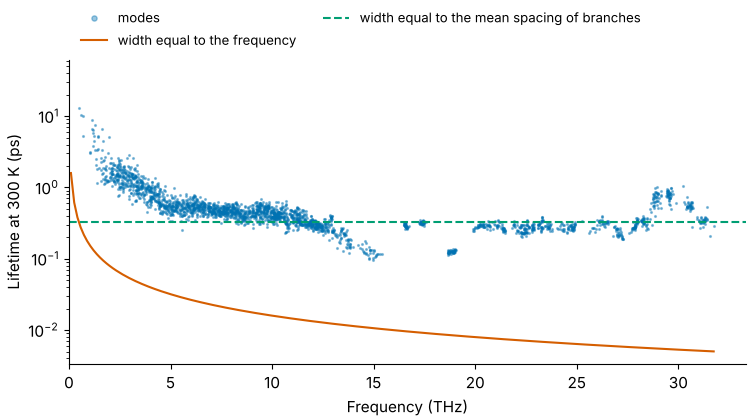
The lifetimes at 300 K of 2,500 modes of S68, picked at random from the mesh's distinct wave vectors. Modes below the dashed line overlap their neighbours, as do some above it where branches crowd. Below the solid line a mode would hardly oscillate, and none of those drawn lies there.

#### The conductivity

Conductivities are in W/(m K). x, y and z are the Cartesian axes in which the conventional cell's unit vectors are a = (1.000, 0.000, 0.000), b = (0.299, 0.954, 0.000), c = (0.245, 0.292, 0.924).

| T (K) | xx | yy | zz | yz | xz | xy | Mean as particles | Mean between branches | Mean in total | Width ÷ frequency, capped at 100%, mean by heat capacity |
| --- | --- | --- | --- | --- | --- | --- | --- | --- | --- | --- |
| 50 | 14.087 | 16.269 | 7.856 | −1.030 | 0.511 | −1.485 | 12.716 | 0.022 | 12.737 | 0.4% |
| 100 | 5.239 | 5.660 | 2.709 | −0.357 | 0.193 | −0.487 | 4.377 | 0.159 | 4.536 | 1.3% |
| 150 | 3.499 | 3.639 | 1.753 | −0.220 | 0.140 | −0.301 | 2.635 | 0.329 | 2.964 | 2.1% |
| 200 | 2.844 | 2.883 | 1.414 | −0.167 | 0.122 | −0.224 | 1.912 | 0.468 | 2.380 | 2.9% |
| 300 | 2.331 | 2.293 | 1.183 | −0.126 | 0.114 | −0.150 | 1.274 | 0.662 | 1.936 | 4.4% |
| 400 | 2.116 | 2.055 | 1.114 | −0.108 | 0.113 | −0.111 | 0.974 | 0.788 | 1.762 | 5.8% |
| 500 | 1.994 | 1.925 | 1.088 | −0.099 | 0.113 | −0.087 | 0.793 | 0.876 | 1.669 | 7.1% |
| 600 | 1.912 | 1.842 | 1.078 | −0.092 | 0.112 | −0.071 | 0.670 | 0.940 | 1.611 | 8.5% |
| 750 | 1.828 | 1.762 | 1.075 | −0.085 | 0.109 | −0.054 | 0.544 | 1.012 | 1.555 | 10.5% |
| 900 | 1.772 | 1.710 | 1.080 | −0.081 | 0.107 | −0.041 | 0.457 | 1.064 | 1.521 | 12.6% |

At 300 K the principal values are 1.16, 2.16 and 2.48, and the terms between branches give 34% of the mean. From 300 to 600 K the mean goes as T to the power −0.27, where particles with a classical heat capacity would give −1. The value at 50 K hangs on few modes, and is the least sure.

With the heat capacity C, the mean conductivity gives the diffusivity κ/C, which sets how fast a change of temperature spreads, and the effusivity √(κC), which sets how much heat a surface takes up.

| T (K) | κ (W/(m K)) | C (MJ/(m³ K)) | Diffusivity (mm²/s) | Effusivity (W √s/(m² K)) |
| --- | --- | --- | --- | --- |
| 100 | 4.54 | 0.919 | 4.94 | 2040 |
| 300 | 1.94 | 2.12 | 0.913 | 2030 |
| 600 | 1.61 | 2.62 | 0.614 | 2050 |

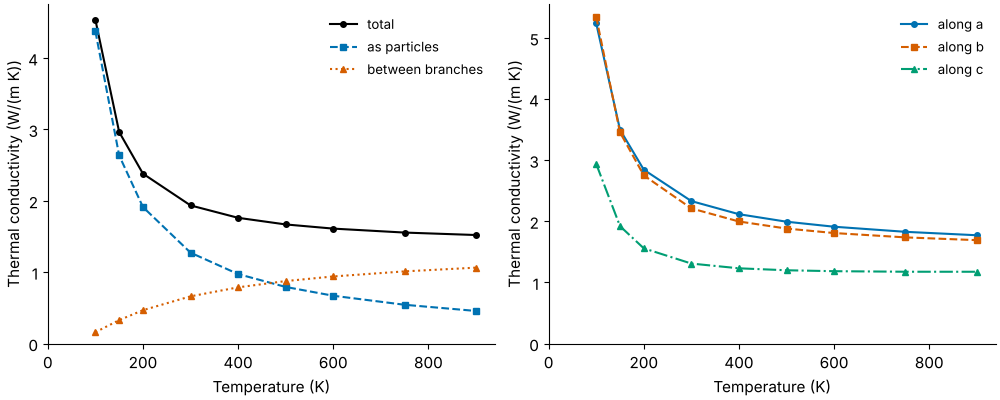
The lattice's thermal conductivity of S68, from the first run (on a mesh, with Lorentzian lines), as the mean over directions with its two parts (left), and in total along the conventional cell's axes (right).

#### Which phonons carry it

| Frequency (THz) | Particle conductivity at 300 K (mW/(m K)) |
| --- | --- |
| 0.00 to 1.59 | 656.8 |
| 1.59 to 3.17 | 352.2 |
| 3.17 to 4.76 | 79.0 |
| 4.76 to 6.35 | 31.4 |
| 6.35 to 7.94 | 26.6 |
| 7.94 to 9.52 | 33.7 |
| 9.52 to 11.11 | 20.1 |
| 11.11 to 12.70 | 10.8 |
| 12.70 to 14.28 | 7.9 |
| 14.28 to 15.87 | 4.5 |
| 15.87 to 17.46 | 0.9 |
| 17.46 to 19.05 | 0.3 |
| 19.05 to 20.63 | 1.4 |
| 20.63 to 22.22 | 3.1 |
| 22.22 to 23.81 | 8.3 |
| 23.81 to 25.39 | 9.0 |
| 25.39 to 26.98 | 14.2 |
| 26.98 to 28.57 | 3.7 |
| 28.57 to 30.16 | 4.5 |
| 30.16 to 31.74 | 5.0 |

| Mean free path up to (nm) | Share of the particle conductivity |
| --- | --- |
| 0.24 | 1.3% |
| 0.48 | 6.5% |
| 0.96 | 14.6% |
| 1.9 | 22.0% |
| 3.9 | 29.7% |
| 7.7 | 39.7% |
| 15 | 49.8% |
| 31 | 68.4% |
| 62 | 95.3% |

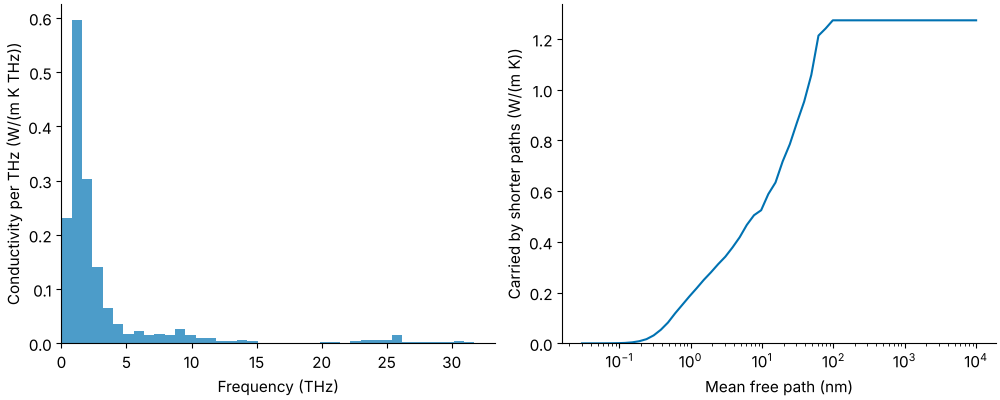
Which phonons of S68 carry the particle part of the conductivity at 300 K, by frequency (left) and accumulated over mean free path (right). Half of it comes from under 1.5 THz, and half from paths shorter than 15 nm.

Walls a distance L apart add a rate of about v/L to each mode. This is the mean conductivity with them, taking the terms between branches as unchanged, beside that of an isotopically pure crystal.

| T (K) | Large crystal | L = 10 nm | L = 30 nm | L = 100 nm | L = 1,000 nm | No isotopes |
| --- | --- | --- | --- | --- | --- | --- |
| 100 | 4.54 | 1.12 | 1.80 | 2.74 | 4.15 | 4.54 |
| 300 | 1.94 | 1.28 | 1.51 | 1.73 | 1.91 | 1.94 |
| 600 | 1.61 | 1.37 | 1.47 | 1.56 | 1.60 | 1.61 |

#### Convergence

At 300 K, as means over directions in W/(m K):

| Run | Wave vectors | Range of the constants (Å) | As particles | Between branches | Total |
| --- | --- | --- | --- | --- | --- |
| Main | 324 | 5.21 | 1.274 | 0.662 | 1.936 |
| Coarser mesh | 140 | 5.21 | 1.079 | 0.655 | 1.734 |
| Coarser mesh and shorter range | 140 | 4.27 | 0.915 | 0.683 | 1.597 |

The runs' differences give an error bar on the mean at 300 K. Where the finer mesh gives more, what a mesh misses is taken to go as its spacing.

| Source | Arithmetic | Change (W/(m K)) |
| --- | --- | --- |
| Mesh, carried on to an endless one | (1.936 − 1.734)/(∛(324/140) − 1) | 0.626 |
| Range of the constants | 1.597 − 1.734 | −0.137 |

The root of the sum of their squares is 0.641 W/(m K).

A finite mesh misses the longest sound waves, and relaxation times treat collisions that keep the crystal momentum as if they resisted the flow. Both tend to make the value too low, and leaving out four-phonon scattering and defects makes it too high.

### The polymorph's values

At 300 K the mean is 1.9 ± 0.6 W/(m K). That bar is the mean's alone, and covers the mesh and the range of the third-order constants, but those constants weren't tested against DFT for S68. It doesn't cover the harmonic supercell's size, four-phonon scattering, the shift of frequencies with temperature or defects, which may matter more.

At 300 K S68 conducts 2.33, 2.21 and 1.31 W/(m K) along its conventional axes a, b and c. Half of its particle part comes from mean free paths under 15 nm, and grains of 30 nm would bring the mean down to 1.51 W/(m K).

In S68 a coarser mesh changes the value at 300 K by −10%, so it isn't converged to better than that. With the force constants interpolated between the supercell's own wave vectors, S68 has imaginary modes down to 0.48i THz, which are left out of any sum that meets them. At q = (−1/10, −1/20, −3/10) in the conventional cell's reciprocal axes, interpolation gives 0.48i THz, and a supercell that holds that wave vector gives 1.04 THz. So that mode is an artefact of the interpolation. False softness tends to overstate the atoms' thermal motion, and makes other values that hang on the lowest modes less sure. For Ca in S68 50% of the rms force isn't harmonic at 600 K, so that element's motion is rough from there. No separate long-range electric term is added to the phonons, so the splitting of longitudinal from transverse optical modes is missing at Γ and rough near it. The values are for a perfect crystal, and assume that the phase survives at each temperature.



## Inelastic neutron scattering of polymorph S68

The phonons here are calculated in the learned interatomic potential that was used for the structure search.

A neutron that creates a phonon loses that phonon's energy, so the scattering at each momentum transfer Q maps the spectrum. For one mode of angular frequency ω and eigenvector e, the strength is |Σ b·exp(−Q·U·Q/2)·(Q·e)/√m|²·(n + 1)·ħ/(2ω). Σ runs over the primitive cell's N atoms, b is the natural element's coherent scattering length in pymatgen's table, U the atom's mean square displacement, m its mass and n the mode's occupation. The dynamical matrix is taken at Q with the atoms' positions in its phases, so e already holds the phase factor through which the atoms interfere. S(Q, E) is the sum of the strengths in an energy bin, averaged over the directions of Q, and divided by N and by the bin's width. Modes under 0.1 THz are left out.

### Polymorph S68

The phonons are the learned potential's, from a supercell of 2684 atoms. In each of 40 shells of Q, 0.25 1/Å thick, 100 vectors were drawn at random. The table gives S(Q, E) in thousandths of fm² per meV and atom, averaged over ranges of Q in 1/Å. Empty rows are skipped. Below the optical modes the scattering comes from few of the vectors, and is the least sure. Warming fills the low modes, but its thermal factor also weakens every one-phonon line, so the warm spectrum can lie under the cold one at high energies.

| Energy (meV) | 20 K, Q 0 to 2 | 20 K, Q 2 to 4 | 20 K, Q 4 to 6 | 20 K, Q 6 to 8 | 20 K, Q 8 to 10 | 300 K, Q 2 to 10 |
| --- | --- | --- | --- | --- | --- | --- |
| 0.0 to 2.6 | 0.2 | 2.7 | 18.0 | 22.4 | 25.1 | 113.2 |
| 2.6 to 5.2 | 0.3 | 6.5 | 17.0 | 28.2 | 39.8 | 89.0 |
| 5.2 to 7.9 | 0.9 | 21.4 | 53.6 | 95.0 | 140.5 | 187.1 |
| 7.9 to 10.5 | 1.3 | 31.4 | 81.1 | 134.5 | 189.4 | 203.2 |
| 10.5 to 13.1 | 1.4 | 29.9 | 78.3 | 130.5 | 192.4 | 168.7 |
| 13.1 to 15.7 | 1.5 | 26.8 | 69.7 | 116.4 | 162.8 | 126.8 |
| 15.7 to 18.3 | 1.4 | 21.2 | 53.3 | 91.6 | 131.0 | 88.6 |
| 18.3 to 21.0 | 1.4 | 18.9 | 44.2 | 80.9 | 112.6 | 70.6 |
| 21.0 to 23.6 | 1.4 | 17.2 | 43.0 | 72.2 | 99.6 | 60.3 |
| 23.6 to 26.2 | 1.5 | 17.6 | 43.5 | 73.1 | 104.3 | 56.7 |
| 26.2 to 28.8 | 1.7 | 17.2 | 41.7 | 73.0 | 102.8 | 53.2 |
| 28.8 to 31.4 | 1.4 | 12.9 | 31.5 | 56.7 | 77.4 | 39.1 |
| 31.4 to 34.1 | 2.1 | 15.2 | 37.4 | 66.1 | 92.0 | 43.7 |
| 34.1 to 36.7 | 1.5 | 10.8 | 25.4 | 47.0 | 68.3 | 30.6 |
| 36.7 to 39.3 | 1.9 | 11.7 | 30.1 | 49.0 | 69.9 | 31.7 |
| 39.3 to 41.9 | 2.4 | 12.4 | 32.8 | 59.6 | 83.7 | 35.1 |
| 41.9 to 44.5 | 2.6 | 12.1 | 30.8 | 57.3 | 82.0 | 33.8 |
| 44.5 to 47.2 | 2.3 | 9.2 | 25.5 | 43.5 | 64.9 | 26.3 |
| 47.2 to 49.8 | 1.9 | 9.2 | 21.8 | 40.4 | 59.2 | 24.4 |
| 49.8 to 52.4 | 1.7 | 8.0 | 20.6 | 37.3 | 52.9 | 22.8 |
| 52.4 to 55.0 | 1.0 | 4.7 | 11.4 | 22.2 | 31.6 | 12.8 |
| 55.0 to 57.6 | 0.7 | 3.1 | 8.3 | 14.4 | 22.8 | 8.7 |
| 57.6 to 60.3 | 0.2 | 0.8 | 2.1 | 3.7 | 4.9 | 2.1 |
| 60.3 to 62.9 | 0.3 | 1.1 | 2.8 | 4.8 | 8.5 | 3.1 |
| 62.9 to 65.5 | 0.0 | 0.1 | 0.3 | 0.6 | 1.0 | 0.3 |
| 65.5 to 68.1 | 0.0 | 0.0 | 0.0 | 0.0 | 0.0 | 0.0 |
| 68.1 to 70.7 | 0.3 | 1.5 | 3.7 | 6.7 | 9.2 | 3.4 |
| 70.7 to 73.4 | 0.3 | 1.6 | 4.2 | 7.6 | 10.8 | 4.0 |
| 76.0 to 78.6 | 0.2 | 1.8 | 4.9 | 8.3 | 13.6 | 4.8 |
| 78.6 to 81.2 | 0.0 | 0.3 | 0.9 | 1.1 | 1.4 | 0.6 |
| 81.2 to 83.8 | 0.1 | 1.0 | 3.0 | 4.9 | 7.5 | 2.8 |
| 83.8 to 86.5 | 0.1 | 1.4 | 3.7 | 6.2 | 9.1 | 3.5 |
| 86.5 to 89.1 | 0.1 | 1.2 | 3.3 | 5.3 | 7.4 | 3.0 |
| 89.1 to 91.7 | 0.0 | 0.7 | 1.5 | 3.3 | 4.5 | 1.8 |
| 91.7 to 94.3 | 0.2 | 1.9 | 4.8 | 8.3 | 12.3 | 4.7 |
| 94.3 to 96.9 | 0.1 | 1.6 | 4.0 | 6.9 | 10.5 | 4.0 |
| 96.9 to 99.6 | 0.1 | 0.8 | 2.0 | 3.9 | 4.6 | 2.0 |
| 99.6 to 102.2 | 0.1 | 0.8 | 1.9 | 3.8 | 5.4 | 2.1 |
| 102.2 to 104.8 | 0.1 | 0.9 | 2.5 | 3.8 | 5.9 | 2.3 |
| 104.8 to 107.4 | 0.0 | 0.4 | 0.9 | 1.7 | 2.6 | 1.0 |
| 107.4 to 110.0 | 0.2 | 1.0 | 2.5 | 4.3 | 6.5 | 2.4 |
| 110.0 to 112.6 | 0.3 | 1.5 | 3.9 | 7.3 | 10.9 | 4.0 |
| 112.6 to 115.3 | 0.3 | 0.9 | 2.4 | 4.5 | 6.5 | 2.4 |
| 115.3 to 117.9 | 0.6 | 2.5 | 6.2 | 11.0 | 16.7 | 6.2 |
| 117.9 to 120.5 | 0.4 | 1.9 | 4.8 | 8.5 | 13.4 | 4.8 |
| 120.5 to 123.1 | 0.3 | 1.5 | 4.0 | 6.9 | 10.6 | 3.5 |
| 123.1 to 125.7 | 0.1 | 0.3 | 0.9 | 1.5 | 2.1 | 0.8 |
| 125.7 to 128.4 | 0.4 | 1.3 | 3.4 | 6.3 | 9.3 | 3.4 |
| 128.4 to 131.0 | 0.3 | 1.0 | 2.8 | 5.4 | 7.9 | 2.8 |
| 131.0 to 133.6 | 0.0 | 0.0 | 0.0 | 0.0 | 0.1 | 0.0 |

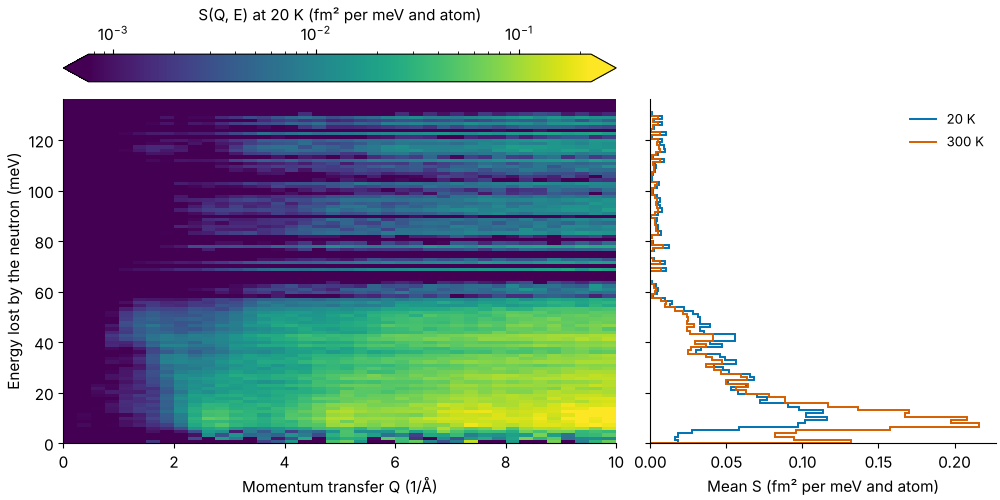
The coherent one-phonon scattering by a powder of S68 at 20 K (left, on a logarithmic scale), and its mean over Q from 2 to 10 1/Å at two temperatures (right). The speckle comes from sampling 100 vectors in each shell of Q.

These are the peaks of the mean spectrum at 20 K. A peak is a bin, 1.31 meV wide, that stands over three combined standard errors above the dip between it and any higher one. The search starts after the first bin that lies wholly above 0.1 THz, and at most the ten highest are listed.

| Energy (meV) | THz | S (fm² per meV and atom) | Standard error of S over ten batches of directions |
| --- | --- | --- | --- |
| 9.8 | 2.38 | 0.1164 | ±0.0031 |
| 12.4 | 3.01 | 0.1133 | ±0.0024 |
| 22.9 | 5.54 | 0.0632 | ±0.0017 |
| 25.5 | 6.18 | 0.0680 | ±0.0008 |
| 32.1 | 7.76 | 0.0561 | ±0.0006 |
| 38.6 | 9.34 | 0.0468 | ±0.0008 |
| 42.6 | 10.29 | 0.0556 | ±0.0008 |
| 46.5 | 11.24 | 0.0390 | ±0.0010 |
| 68.8 | 16.63 | 0.0105 | ±0.0002 |
| 77.9 | 18.85 | 0.0119 | ±0.0003 |

### Limits

As a test, six supercells were drawn from the harmonic phonons' own distribution of displacements, with zero-point motion. This is the rms force that the harmonic constants miss in them, as a share of the whole, at the first of 100, 300 and 600 K where it passes 40%. The test's supercell is smaller than the phonons', and has harmonic constants of its own. A large share need not shift an element's mean frequency much.

| T (K) | All atoms of S68 | O | Ca | Ti | V |
| --- | --- | --- | --- | --- | --- |
| 600 | 37% | 38% | 50% | 48% | 31% |

The bars cover the sampling alone. Incoherent scattering, absorption, scattering by several phonons and the modes' widths are left out, as is which Q and E an instrument can reach. With the force constants interpolated between the supercell's own wave vectors, S68 has imaginary modes down to 0.48i THz, which are left out of any sum that meets them. At q = (−1/10, −1/20, −3/10) in the conventional cell's reciprocal axes, interpolation gives 0.48i THz, and a supercell that holds that wave vector gives 1.04 THz. So that mode is an artefact of the interpolation. False softness tends to overstate the atoms' thermal motion, and makes other values that hang on the lowest modes less sure. For Ca in S68 50% of the rms force isn't harmonic at 600 K, so that element's motion is rough from there. No separate long-range electric term is added to the phonons, so the splitting of longitudinal from transverse optical modes is missing at Γ and rough near it.

## Powder patterns and thermal motion of polymorph S68

DFT here is VASP in r²SCAN+rVV10.

The phonons here are calculated in the learned interatomic potential that was used for the structure search.

A powder pattern is how a laboratory would recognise the phase. The lines' places follow from the cell by Bragg's law, λ = 2d sin θ, and their strengths from the structure factor F = Σ f·exp(−2π² g·U·g)·exp(2πi g·r), summed over the atoms. Here g is the reciprocal vector of length 1/d, r an atom's place, U its tensor of mean square displacements, and f its scattering strength. For X-rays f starts at the atomic number and falls with sin θ/λ, and for neutrons it's a fixed length, which doesn't grow with the atomic number. Both come from standard tables for neutral, natural atoms. The wavelength is set to λ = 1.5406 Å (copper Kα₁) throughout.

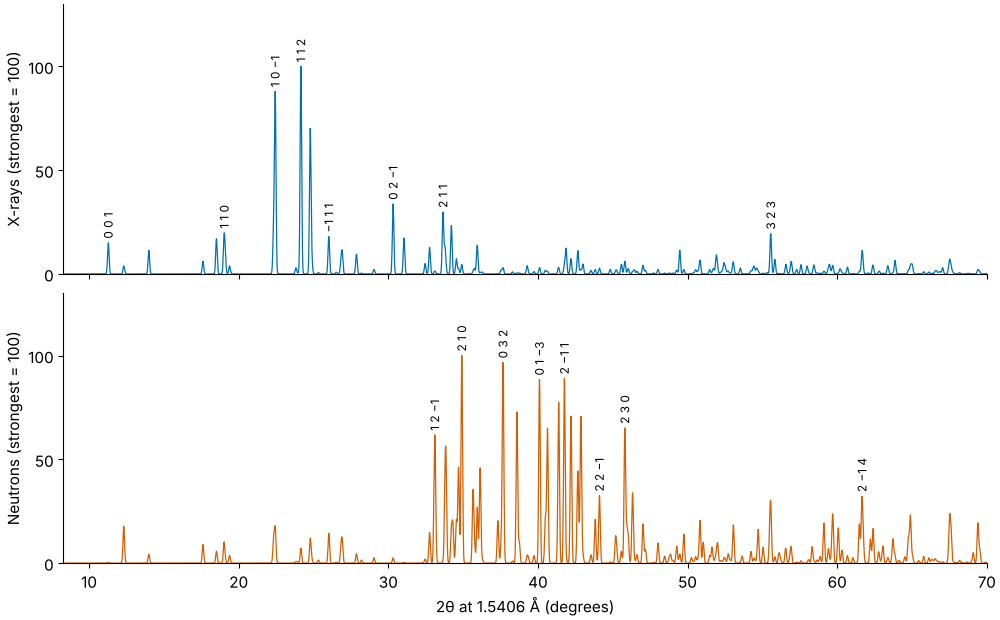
The calculated powder pattern of S68, for X-rays (top) and neutrons (bottom). Lines are given a full width of 0.12°, and some strong peaks are labelled, in the conventional cell of S68, by the reflection that adds the most at their top.

### Polymorph S68

DFT's static cell, in P1, has a = 5.323, b = 7.867 and c = 8.401 Å, with α = 69.6°, β = 76.1° and γ = 72.7°. The thermal strain comes from the learned potential's phonons in twelve strained cells. To first order it is the elastic compliance times Σ E·γ/V, where E is a mode's energy with its zero-point part, γ its Grüneisen tensor and V the volume. At 300 K that gives 0.28%, 0.23% and 0.85% along a, b and c. The cell then has a = 5.337, b = 7.885 and c = 8.473 Å, with α = 69.4°, β = 75.8° and γ = 72.7°, which is 1.1% larger in volume. The fractional coordinates are left as DFT's.

#### Thermal motion

An atom of mass m has U = Σ E·e·e*/(m·ω²), averaged over the mesh's wave vectors and summed over the branches, where E is a mode's energy with its zero-point part and e the atom's part of its eigenvector. These come from the learned potential's harmonic phonons, on a mesh of 12×8×8. A finite mesh misses a little of the longest waves' motion. At 300 K the distinct sites have the following, in Å², with B = 8π²U for the mean.

| Element and Wyckoff letter | x | y | z | Least U | Middle | Greatest | Mean U | B |
| --- | --- | --- | --- | --- | --- | --- | --- | --- |
| O a | 0.3202 | 0.2244 | 0.4799 | 0.0080 | 0.0155 | 0.0224 | 0.0153 | 1.21 |
| O a | 0.0941 | 0.8132 | 0.9558 | 0.0079 | 0.0219 | 0.0327 | 0.0208 | 1.64 |
| O a | 0.8513 | 0.2081 | 0.0540 | 0.0074 | 0.0145 | 0.0185 | 0.0135 | 1.06 |
| O a | 0.1602 | 0.4219 | 0.1551 | 0.0072 | 0.0133 | 0.0204 | 0.0136 | 1.08 |
| O a | 0.1859 | 0.7098 | 0.2817 | 0.0080 | 0.0171 | 0.0291 | 0.0181 | 1.43 |
| O a | 0.1408 | 0.8137 | 0.5720 | 0.0070 | 0.0129 | 0.0170 | 0.0123 | 0.97 |
| O a | 0.5026 | 0.4984 | 0.5164 | 0.0054 | 0.0206 | 0.0237 | 0.0166 | 1.31 |
| O a | 0.8436 | 0.5681 | 0.8194 | 0.0071 | 0.0162 | 0.0248 | 0.0160 | 1.27 |
| O a | 0.3403 | 0.0300 | 0.2563 | 0.0061 | 0.0081 | 0.0171 | 0.0104 | 0.82 |
| O a | 0.6496 | 0.9646 | 0.7362 | 0.0061 | 0.0096 | 0.0153 | 0.0104 | 0.82 |
| O a | 0.6783 | 0.7930 | 0.5012 | 0.0078 | 0.0145 | 0.0238 | 0.0154 | 1.21 |
| O a | 0.3053 | 0.2498 | 0.8166 | 0.0066 | 0.0100 | 0.0137 | 0.0101 | 0.80 |
| O a | 0.8552 | 0.1973 | 0.4230 | 0.0069 | 0.0128 | 0.0175 | 0.0124 | 0.98 |
| O a | 0.8231 | 0.2473 | 0.7389 | 0.0076 | 0.0122 | 0.0165 | 0.0121 | 0.95 |
| O a | 0.7008 | 0.7304 | 0.1985 | 0.0072 | 0.0110 | 0.0133 | 0.0105 | 0.83 |
| Ca a | 0.6227 | 0.0266 | 0.9931 | 0.0060 | 0.0117 | 0.0141 | 0.0106 | 0.84 |
| Ti a | 0.4222 | 0.7443 | 0.4011 | 0.0078 | 0.0083 | 0.0107 | 0.0090 | 0.71 |
| Ti a | 0.5636 | 0.2516 | 0.5986 | 0.0059 | 0.0079 | 0.0094 | 0.0077 | 0.61 |
| V a | 0.9611 | 0.3206 | 0.8579 | 0.0058 | 0.0065 | 0.0081 | 0.0068 | 0.54 |
| V a | 0.1683 | 0.2154 | 0.3284 | 0.0050 | 0.0074 | 0.0083 | 0.0069 | 0.54 |
| V a | 0.0430 | 0.6663 | 0.1447 | 0.0058 | 0.0076 | 0.0090 | 0.0075 | 0.59 |
| V a | 0.8272 | 0.7854 | 0.6585 | 0.0049 | 0.0078 | 0.0083 | 0.0070 | 0.55 |

| T (K) | Mean U of O | Mean U of Ca | Mean U of Ti | Mean U of V |
| --- | --- | --- | --- | --- |
| 0 | 0.0042 | 0.0027 | 0.0019 | 0.0016 |
| 100 | 0.0061 | 0.0043 | 0.0034 | 0.0028 |
| 200 | 0.0098 | 0.0073 | 0.0058 | 0.0049 |
| 300 | 0.0138 | 0.0106 | 0.0083 | 0.0070 |
| 400 | 0.0180 | 0.0140 | 0.0110 | 0.0093 |
| 600 | 0.0265 | 0.0207 | 0.0163 | 0.0137 |
| 900 | 0.0394 | 0.0310 | 0.0243 | 0.0205 |

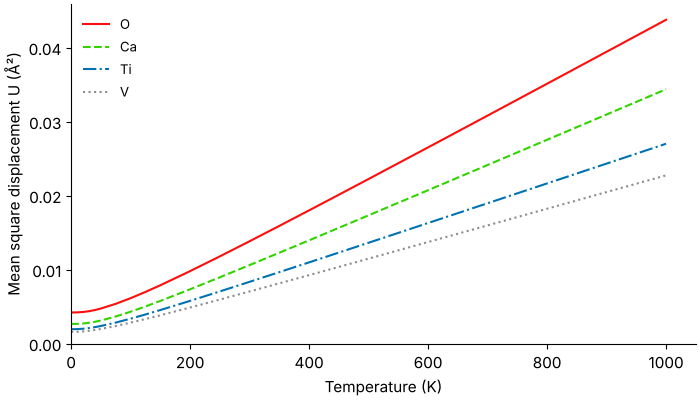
The harmonic mean square displacement along one direction in S68, averaged over directions and over each element's atoms. What remains at 0 K is zero-point motion.

#### The strongest X-ray line, worked through

For 1 1 2, d = 3.6813 Å, so 2θ = 24.16° and sin θ/λ = 0.1358 per Å. Each element's sum is over its atoms in the calculated cell of 22, and holds their phases and thermal factors.

| Element | f (electrons) | Sum, real part | Imaginary part |
| --- | --- | --- | --- |
| O | 6.71 | 3.637 | −0.148 |
| Ca | 16.15 | −0.648 | −0.739 |
| Ti | 18.12 | 1.951 | −0.116 |
| V | 19.16 | 3.827 | −0.198 |

Adding f times each sum gives |F| = 124.0 electrons. The line's strength is |F|² times the number of equivalent reflections, 2, times the Lorentz and polarisation factor (1 + cos²2θ)/(sin²θ·cos θ) = 42.8. Neutrons have the same form without the factor 1 + cos²2θ.

#### Lines

From 2θ = 3.1° to 70°, 225 distinct reflections reach 1% of the strongest for X-rays or for neutrons. These are the 150 strongest. Reflections that overlap are listed apart.

| h k l | d (Å) | 2θ (°) | Equivalents | X-ray F (electrons) | X-ray strength (strongest = 100) | Neutron F (fm) | Neutron strength (strongest = 100) |
| --- | --- | --- | --- | --- | --- | --- | --- |
| 0 0 1 | 7.8337 | 11.29 | 2 | 22.0 | 15.0 | 1.2 | 0.5 |
| 0 1 0 | 7.1797 | 12.32 | 2 | 12.2 | 3.8 | 8.6 | 20.0 |
| 0 1 1 | 6.3232 | 13.99 | 2 | 23.8 | 11.3 | 4.8 | 4.8 |
| 1 0 0 | 5.0312 | 17.61 | 2 | 22.1 | 6.1 | 8.7 | 10.1 |
| 1 1 1 | 4.7889 | 18.51 | 2 | 38.8 | 17.0 | 7.3 | 6.5 |
| 1 1 0 | 4.6620 | 19.02 | 2 | 39.5 | 16.7 | 9.8 | 11.0 |
| 0 1 −1 | 4.6434 | 19.10 | 2 | 27.6 | 8.1 | 3.7 | 1.5 |
| 1 0 1 | 4.5746 | 19.39 | 2 | 19.4 | 3.9 | 6.2 | 4.2 |
| 0 1 2 | 3.9774 | 22.33 | 2 | 51.1 | 20.0 | 12.6 | 13.4 |
| 1 0 −1 | 3.9585 | 22.44 | 2 | 106.3 | 85.7 | 14.9 | 18.5 |
| 1 1 2 | 3.6813 | 24.16 | 2 | 124.0 | 100.0 | 10.6 | 8.2 |
| 0 2 0 | 3.5898 | 24.78 | 2 | 106.0 | 69.3 | 13.8 | 13.1 |
| 1 2 1 | 3.5754 | 24.88 | 2 | 32.1 | 6.3 | 5.6 | 2.2 |
| −1 1 1 | 3.4214 | 26.02 | 2 | 56.9 | 18.0 | 16.1 | 16.2 |
| 1 −1 1 | 3.3193 | 26.84 | 2 | 34.0 | 6.0 | 12.0 | 8.5 |
| 1 2 0 | 3.3093 | 26.92 | 2 | 42.9 | 9.5 | 13.7 | 11.1 |
| 1 2 2 | 3.1989 | 27.87 | 2 | 44.5 | 9.5 | 9.6 | 5.1 |
| 0 2 −1 | 2.9455 | 30.32 | 2 | 91.6 | 33.7 | 7.8 | 2.9 |
| 1 0 −2 | 2.8781 | 31.05 | 2 | 67.3 | 17.3 | 3.2 | 0.4 |
| −1 1 2 | 2.7561 | 32.46 | 2 | 38.0 | 5.0 | 7.2 | 2.2 |
| 0 1 3 | 2.7317 | 32.76 | 2 | 61.3 | 12.8 | 20.2 | 16.7 |
| 1 1 3 | 2.7060 | 33.08 | 2 | 14.9 | 0.7 | 30.4 | 37.0 |
| 1 2 −1 | 2.7018 | 33.13 | 2 | 16.4 | 0.9 | 32.7 | 42.6 |
| 2 1 1 | 2.6611 | 33.65 | 2 | 95.9 | 29.5 | 3.5 | 0.5 |
| 1 −1 2 | 2.6507 | 33.79 | 2 | 61.2 | 11.9 | 30.0 | 34.5 |
| 1 −2 0 | 2.6454 | 33.86 | 2 | 21.7 | 1.5 | 34.4 | 45.2 |
| −1 2 1 | 2.6186 | 34.21 | 2 | 86.9 | 23.4 | 21.3 | 17.0 |
| 0 0 3 | 2.6112 | 34.31 | 2 | 3.9 | 0.0 | 23.1 | 19.9 |
| 1 1 −2 | 2.5942 | 34.55 | 2 | 49.2 | 7.3 | 24.8 | 22.8 |
| 1 2 3 | 2.5836 | 34.69 | 2 | 29.3 | 2.6 | 37.6 | 51.6 |
| 2 1 0 | 2.5681 | 34.91 | 2 | 26.3 | 2.0 | 40.8 | 60.1 |
| 1 3 1 | 2.5680 | 34.91 | 2 | 29.1 | 2.5 | 38.0 | 52.3 |
| 2 0 0 | 2.5156 | 35.66 | 2 | 13.1 | 0.5 | 33.0 | 37.9 |
| 0 3 1 | 2.5091 | 35.76 | 2 | 26.1 | 1.9 | 16.1 | 9.0 |
| 1 3 2 | 2.4964 | 35.95 | 2 | 66.6 | 12.3 | 29.5 | 29.7 |
| 1 0 3 | 2.4836 | 36.14 | 2 | 15.5 | 0.7 | 39.0 | 51.5 |
| 1 −2 1 | 2.4074 | 37.32 | 2 | 5.8 | 0.1 | 26.8 | 23.0 |
| 0 3 0 | 2.3932 | 37.55 | 2 | 9.6 | 0.2 | 15.5 | 7.6 |
| 1 3 0 | 2.3876 | 37.64 | 2 | 12.4 | 0.4 | 22.3 | 15.7 |
| 0 3 2 | 2.3859 | 37.67 | 2 | 32.7 | 2.7 | 54.8 | 94.4 |
| 2 2 0 | 2.3310 | 38.59 | 2 | 14.9 | 0.5 | 52.1 | 81.8 |
| 0 2 −2 | 2.3217 | 38.75 | 2 | 14.4 | 0.5 | 19.4 | 11.3 |
| 2 0 −1 | 2.2921 | 39.28 | 2 | 41.3 | 3.9 | 11.3 | 3.7 |
| 2 1 −1 | 2.2666 | 39.73 | 2 | 22.6 | 1.1 | 12.0 | 4.1 |
| 0 1 −3 | 2.2467 | 40.10 | 2 | 37.5 | 3.1 | 59.5 | 99.5 |
| 1 3 3 | 2.2257 | 40.50 | 2 | 28.9 | 1.8 | 29.4 | 23.8 |
| 2 −1 0 | 2.2183 | 40.64 | 2 | 24.1 | 1.2 | 51.4 | 72.6 |
| 1 0 −3 | 2.1811 | 41.36 | 2 | 27.3 | 1.5 | 19.6 | 10.2 |
| −1 1 3 | 2.1798 | 41.39 | 2 | 29.6 | 1.8 | 54.2 | 77.9 |
| 2 −1 1 | 2.1609 | 41.77 | 2 | 43.8 | 3.8 | 61.9 | 100.0 |
| 1 2 −2 | 2.1553 | 41.88 | 2 | 78.2 | 12.1 | 8.3 | 1.8 |
| 2 2 3 | 2.1393 | 42.21 | 2 | 59.2 | 6.8 | 55.0 | 77.5 |
| 0 3 −1 | 2.1179 | 42.66 | 2 | 71.6 | 9.8 | 40.9 | 42.1 |
| 2 3 1 | 2.1154 | 42.71 | 2 | 34.6 | 2.3 | 21.6 | 11.7 |
| −2 1 1 | 2.1089 | 42.85 | 2 | 19.1 | 0.7 | 13.3 | 4.4 |
| 0 3 3 | 2.1077 | 42.87 | 2 | 26.1 | 1.3 | 54.7 | 74.6 |
| 1 −1 3 | 2.1014 | 43.01 | 2 | 50.5 | 4.8 | 12.7 | 4.0 |
| 1 −2 2 | 2.0638 | 43.83 | 2 | 30.9 | 1.7 | 29.6 | 21.0 |
| 0 1 4 | 2.0524 | 44.09 | 2 | 21.8 | 0.8 | 23.1 | 12.7 |
| 2 2 −1 | 2.0509 | 44.12 | 2 | 34.4 | 2.1 | 32.9 | 25.7 |
| 1 1 −3 | 2.0049 | 45.19 | 2 | 24.5 | 1.0 | 23.5 | 12.6 |
| −1 2 3 | 2.0020 | 45.26 | 2 | 29.3 | 1.4 | 14.7 | 4.9 |
| 0 2 4 | 1.9887 | 45.58 | 2 | 53.1 | 4.6 | 16.0 | 5.8 |
| 2 3 0 | 1.9793 | 45.81 | 2 | 38.3 | 2.4 | 50.0 | 55.7 |
| 2 0 −2 | 1.9793 | 45.81 | 2 | 47.8 | 3.7 | 27.5 | 16.8 |
| 2 0 3 | 1.9742 | 45.93 | 2 | 11.0 | 0.2 | 27.5 | 16.8 |
| 2 3 3 | 1.9701 | 46.03 | 2 | 31.0 | 1.5 | 20.2 | 9.0 |
| 2 −1 2 | 1.9699 | 46.04 | 2 | 25.0 | 1.0 | 14.3 | 4.5 |
| 0 0 4 | 1.9584 | 46.32 | 2 | 26.4 | 1.1 | 41.7 | 37.9 |
| 1 4 1 | 1.9468 | 46.62 | 2 | 28.4 | 1.3 | 14.6 | 4.6 |
| 1 0 4 | 1.9311 | 47.02 | 2 | 52.3 | 4.2 | 31.6 | 21.2 |
| −1 3 2 | 1.9249 | 47.18 | 2 | 31.0 | 1.5 | 18.0 | 6.9 |
| −2 1 2 | 1.8929 | 48.03 | 2 | 38.4 | 2.1 | 23.1 | 11.0 |
| 0 4 1 | 1.8766 | 48.47 | 2 | 18.1 | 0.5 | 13.6 | 3.7 |
| 0 2 −3 | 1.8622 | 48.87 | 2 | 10.2 | 0.1 | 15.1 | 4.5 |
| 1 4 3 | 1.8483 | 49.26 | 2 | 34.0 | 1.6 | 17.4 | 5.9 |
| 1 −3 1 | 1.8470 | 49.30 | 2 | 12.7 | 0.2 | 14.2 | 3.9 |
| 2 2 4 | 1.8406 | 49.48 | 2 | 91.5 | 11.4 | 15.9 | 4.9 |
| −2 2 1 | 1.8314 | 49.75 | 2 | 36.0 | 1.7 | 24.7 | 11.8 |
| 1 4 0 | 1.8309 | 49.76 | 2 | 16.6 | 0.4 | 14.4 | 4.0 |
| 0 4 0 | 1.7949 | 50.83 | 2 | 72.2 | 6.7 | 35.2 | 23.1 |
| 2 4 2 | 1.7877 | 51.05 | 2 | 8.4 | 0.1 | 24.7 | 11.3 |
| 3 1 1 | 1.7738 | 51.48 | 2 | 41.0 | 2.1 | 15.0 | 4.1 |
| 2 3 −1 | 1.7688 | 51.63 | 2 | 21.6 | 0.6 | 21.8 | 8.7 |
| 0 1 −4 | 1.7599 | 51.91 | 2 | 77.3 | 7.3 | 10.4 | 2.0 |
| 2 2 −2 | 1.7568 | 52.01 | 2 | 27.1 | 0.9 | 20.9 | 7.8 |
| 0 4 3 | 1.7439 | 52.43 | 2 | 64.0 | 4.9 | 10.6 | 2.0 |
| 3 1 0 | 1.7245 | 53.06 | 2 | 65.0 | 4.9 | 34.1 | 20.2 |
| 1 −1 4 | 1.7070 | 53.65 | 2 | 7.1 | 0.1 | 14.9 | 3.8 |
| −1 2 4 | 1.6898 | 54.24 | 2 | 38.0 | 1.6 | 19.4 | 6.3 |
| 3 2 0 | 1.6765 | 54.70 | 2 | 23.0 | 0.6 | 15.8 | 4.1 |
| 1 4 4 | 1.6759 | 54.73 | 2 | 22.3 | 0.5 | 28.8 | 13.7 |
| 1 1 5 | 1.6669 | 55.05 | 2 | 18.5 | 0.4 | 22.9 | 8.6 |
| 2 4 0 | 1.6546 | 55.49 | 2 | 7.6 | 0.1 | 25.1 | 10.2 |
| 1 4 −1 | 1.6544 | 55.50 | 2 | 17.5 | 0.3 | 15.9 | 4.1 |
| −2 1 3 | 1.6532 | 55.54 | 2 | 83.1 | 7.2 | 16.4 | 4.3 |
| 3 2 3 | 1.6525 | 55.57 | 2 | 107.9 | 12.2 | 36.5 | 21.5 |
| 0 4 −1 | 1.6453 | 55.83 | 2 | 82.2 | 7.0 | 14.6 | 3.4 |
| 3 0 2 | 1.6382 | 56.10 | 2 | 15.8 | 0.3 | 15.9 | 4.0 |
| 0 2 5 | 1.6262 | 56.55 | 2 | 12.0 | 0.1 | 20.5 | 6.6 |
| 2 1 −3 | 1.6256 | 56.57 | 2 | 65.1 | 4.2 | 2.9 | 0.1 |
| 1 3 5 | 1.6170 | 56.90 | 2 | 51.8 | 2.7 | 20.1 | 6.3 |
| −1 4 1 | 1.6157 | 56.95 | 2 | 63.8 | 4.0 | 14.6 | 3.3 |
| 2 4 4 | 1.5994 | 57.58 | 2 | 68.2 | 4.5 | 9.1 | 1.3 |
| 3 0 −1 | 1.5893 | 57.98 | 2 | 62.5 | 3.7 | 3.5 | 0.2 |
| 0 4 4 | 1.5808 | 58.32 | 2 | 9.2 | 0.1 | 24.3 | 8.9 |
| 1 −4 0 | 1.5782 | 58.43 | 2 | 62.8 | 3.7 | 7.3 | 0.8 |
| 2 −3 0 | 1.5618 | 59.11 | 2 | 23.8 | 0.5 | 32.7 | 15.7 |
| −2 3 1 | 1.5612 | 59.13 | 2 | 31.0 | 0.9 | 20.7 | 6.3 |
| 3 −1 0 | 1.5549 | 59.39 | 2 | 44.4 | 1.8 | 16.4 | 3.9 |
| 3 3 0 | 1.5540 | 59.43 | 2 | 21.3 | 0.4 | 17.0 | 4.2 |
| 1 5 1 | 1.5525 | 59.49 | 2 | 67.8 | 4.1 | 7.5 | 0.8 |
| 0 3 −3 | 1.5478 | 59.69 | 2 | 20.1 | 0.4 | 21.5 | 6.7 |
| 3 2 −1 | 1.5477 | 59.70 | 2 | 29.8 | 0.8 | 24.1 | 8.4 |
| −2 2 3 | 1.5470 | 59.73 | 2 | 45.6 | 1.8 | 24.1 | 8.4 |
| 2 3 5 | 1.5390 | 60.07 | 2 | 12.5 | 0.1 | 21.0 | 6.3 |
| 1 5 3 | 1.5387 | 60.08 | 2 | 15.0 | 0.2 | 28.1 | 11.3 |
| 2 1 5 | 1.5331 | 60.32 | 2 | 31.6 | 0.9 | 22.2 | 7.0 |
| 3 0 3 | 1.5249 | 60.68 | 2 | 62.4 | 3.3 | 17.1 | 4.1 |
| 2 4 −1 | 1.5070 | 61.48 | 2 | 23.9 | 0.5 | 16.8 | 3.9 |
| 2 5 2 | 1.5070 | 61.48 | 2 | 30.8 | 0.8 | 35.2 | 17.1 |
| 1 3 −3 | 1.5037 | 61.63 | 2 | 46.2 | 1.8 | 16.9 | 3.9 |
| 2 −3 1 | 1.5036 | 61.63 | 2 | 48.8 | 2.0 | 22.1 | 6.7 |
| 2 −1 4 | 1.5032 | 61.65 | 2 | 27.1 | 0.6 | 30.5 | 12.8 |
| 3 4 2 | 1.5028 | 61.67 | 2 | 60.7 | 3.0 | 22.8 | 7.1 |
| 0 5 2 | 1.5019 | 61.71 | 2 | 26.5 | 0.6 | 23.1 | 7.3 |
| −1 4 3 | 1.5008 | 61.76 | 2 | 19.6 | 0.3 | 19.6 | 5.3 |
| 2 −2 3 | 1.4909 | 62.22 | 2 | 10.4 | 0.1 | 30.5 | 12.6 |
| 3 −1 2 | 1.4873 | 62.39 | 2 | 8.0 | 0.1 | 23.5 | 7.5 |
| 2 5 3 | 1.4868 | 62.41 | 2 | 14.8 | 0.2 | 23.7 | 7.6 |
| 1 −2 4 | 1.4792 | 62.77 | 2 | 7.1 | 0.0 | 20.0 | 5.4 |
| 3 4 1 | 1.4733 | 63.05 | 2 | 2.2 | 0.0 | 16.6 | 3.7 |
| 0 4 −2 | 1.4727 | 63.07 | 2 | 16.3 | 0.2 | 17.1 | 3.9 |
| 1 4 −2 | 1.4665 | 63.37 | 2 | 67.7 | 3.6 | 13.9 | 2.6 |
| 1 2 −4 | 1.4593 | 63.72 | 2 | 24.9 | 0.5 | 30.7 | 12.4 |
| 1 −3 3 | 1.4562 | 63.87 | 2 | 75.9 | 4.4 | 5.9 | 0.5 |
| 2 0 −4 | 1.4391 | 64.73 | 2 | 18.9 | 0.3 | 19.4 | 4.8 |
| −1 2 5 | 1.4381 | 64.77 | 2 | 48.1 | 1.7 | 28.1 | 10.1 |
| 0 5 0 | 1.4359 | 64.88 | 2 | 31.3 | 0.7 | 33.1 | 14.0 |
| 2 0 5 | 1.4355 | 64.90 | 2 | 63.4 | 3.0 | 24.5 | 7.7 |
| −2 1 4 | 1.4354 | 64.91 | 2 | 23.2 | 0.4 | 18.2 | 4.2 |
| 1 0 −5 | 1.4330 | 65.03 | 2 | 52.4 | 2.0 | 17.6 | 3.9 |
| 2 5 4 | 1.4185 | 65.78 | 2 | 38.1 | 1.0 | 17.0 | 3.6 |
| 3 0 4 | 1.3866 | 67.49 | 2 | 44.1 | 1.3 | 22.4 | 6.1 |
| 3 −1 3 | 1.3865 | 67.50 | 2 | 3.4 | 0.0 | 18.2 | 4.0 |
| 1 1 6 | 1.3862 | 67.52 | 2 | 85.5 | 5.0 | 33.6 | 13.6 |
| 1 3 6 | 1.3846 | 67.61 | 2 | 71.4 | 3.5 | 37.2 | 16.7 |
| 0 1 6 | 1.3584 | 69.09 | 2 | 10.9 | 0.1 | 21.9 | 5.6 |
| 2 3 −3 | 1.3531 | 69.40 | 2 | 51.6 | 1.7 | 42.3 | 20.8 |
| 2 4 −2 | 1.3509 | 69.53 | 2 | 40.2 | 1.0 | 25.0 | 7.3 |

### Limits

As a test, six supercells were drawn from the harmonic phonons' own distribution of displacements, with zero-point motion. This is the rms force that the harmonic constants miss in them, as a share of the whole, at the first of 100, 300 and 600 K where it passes 40%. The test's supercell is smaller than the phonons', and has harmonic constants of its own. A large share need not shift an element's mean frequency much.

| T (K) | All atoms of S68 | O | Ca | Ti | V |
| --- | --- | --- | --- | --- | --- |
| 600 | 37% | 38% | 50% | 48% | 31% |

Texture, absorption, anomalous scattering and diffuse scattering are left out. With the force constants interpolated between the supercell's own wave vectors, S68 has imaginary modes down to 0.48i THz, which are left out of any sum that meets them. At q = (−1/10, −1/20, −3/10) in the conventional cell's reciprocal axes, interpolation gives 0.48i THz, and a supercell that holds that wave vector gives 1.04 THz. So that mode is an artefact of the interpolation. False softness tends to overstate the atoms' thermal motion, and makes other values that hang on the lowest modes less sure. For Ca in S68 50% of the rms force isn't harmonic at 600 K, so that element's motion is rough from there. No separate long-range electric term is added to the phonons, so the splitting of longitudinal from transverse optical modes is missing at Γ and rough near it.

## Local structure and the atoms' vibrations of polymorph S68

The phonons here are calculated in the learned interatomic potential that was used for the structure search.

Total scattering and X-ray absorption fine structure see distances between atoms, blurred by vibration. Neighbours tend to move together, so the blur is less than their separate motions would give. For two atoms joined by the unit vector d, the mean square relative displacement is σ² = d·U₁·d + d·U₂·d − 2⟨(d·u₁)(d·u₂)⟩, where U is an atom's own mean square displacement and the last term is summed over all the phonons with their phases.

### Polymorph S68

The phonons are the learned potential's, from a supercell of 2684 atoms and a mesh of 12×8×8 wave vectors. Distances are those of its static structure, with no thermal expansion.

#### Near contacts

Each row is a set of contacts that symmetry makes equal, in the first shell of its two elements. Two elements are listed if their shortest distance is within 1.25 times the larger of their nearest-neighbour distances. A shell ends at the widest gap in their distances that begins within 1.35 times the shortest. σ² is in Å². The last column is the share of the two atoms' separate motion at 300 K that their moving together removes.

| Pair | Length (Å) | In the primitive cell | σ² at 20 K | σ² at 100 K | σ² at 200 K | σ² at 300 K | σ² at 450 K | σ² at 600 K | Correlation |
| --- | --- | --- | --- | --- | --- | --- | --- | --- | --- |
| Ca–O | 2.345 | 1 | 0.0045 | 0.0048 | 0.0060 | 0.0077 | 0.0106 | 0.0137 | 59% |
| Ca–O | 2.346 | 1 | 0.0041 | 0.0044 | 0.0057 | 0.0073 | 0.0101 | 0.0131 | 62% |
| Ca–O | 2.360 | 1 | 0.0042 | 0.0046 | 0.0059 | 0.0077 | 0.0106 | 0.0137 | 52% |
| Ca–O | 2.389 | 1 | 0.0046 | 0.0050 | 0.0067 | 0.0088 | 0.0123 | 0.0160 | 54% |
| Ca–O | 2.400 | 1 | 0.0054 | 0.0059 | 0.0080 | 0.0106 | 0.0150 | 0.0195 | 62% |
| Ca–O | 2.479 | 1 | 0.0061 | 0.0072 | 0.0103 | 0.0142 | 0.0203 | 0.0266 | 31% |
| Ca–O | 2.667 | 1 | 0.0098 | 0.0143 | 0.0240 | 0.0346 | 0.0509 | 0.0675 | 0% |
| Ti–O | 1.753 | 1 | 0.0023 | 0.0024 | 0.0028 | 0.0033 | 0.0043 | 0.0053 | 74% |
| Ti–O | 1.836 | 1 | 0.0029 | 0.0031 | 0.0039 | 0.0049 | 0.0065 | 0.0083 | 65% |
| Ti–O | 1.890 | 1 | 0.0032 | 0.0033 | 0.0040 | 0.0050 | 0.0067 | 0.0086 | 69% |
| Ti–O | 1.900 | 1 | 0.0031 | 0.0034 | 0.0042 | 0.0053 | 0.0073 | 0.0093 | 70% |
| Ti–O | 1.920 | 1 | 0.0031 | 0.0034 | 0.0042 | 0.0053 | 0.0071 | 0.0091 | 69% |
| Ti–O | 1.947 | 1 | 0.0033 | 0.0034 | 0.0042 | 0.0052 | 0.0071 | 0.0090 | 65% |
| Ti–O | 1.968 | 1 | 0.0034 | 0.0038 | 0.0049 | 0.0064 | 0.0088 | 0.0114 | 64% |
| Ti–O | 1.984 | 1 | 0.0034 | 0.0037 | 0.0046 | 0.0058 | 0.0080 | 0.0102 | 65% |
| Ti–O | 1.990 | 1 | 0.0035 | 0.0037 | 0.0044 | 0.0056 | 0.0075 | 0.0096 | 65% |
| Ti–O | 2.009 | 1 | 0.0034 | 0.0037 | 0.0048 | 0.0061 | 0.0084 | 0.0108 | 61% |
| Ti–O | 2.070 | 1 | 0.0043 | 0.0049 | 0.0066 | 0.0088 | 0.0124 | 0.0161 | 42% |
| Ti–O | 2.133 | 1 | 0.0044 | 0.0051 | 0.0070 | 0.0094 | 0.0132 | 0.0173 | 35% |
| V–O | 1.621 | 1 | 0.0014 | 0.0015 | 0.0015 | 0.0015 | 0.0017 | 0.0019 | 90% |
| V–O | 1.633 | 1 | 0.0015 | 0.0015 | 0.0015 | 0.0015 | 0.0017 | 0.0019 | 89% |
| V–O | 1.671 | 1 | 0.0017 | 0.0017 | 0.0018 | 0.0020 | 0.0023 | 0.0027 | 88% |
| V–O | 1.685 | 1 | 0.0018 | 0.0018 | 0.0019 | 0.0020 | 0.0024 | 0.0028 | 87% |
| V–O | 1.693 | 1 | 0.0018 | 0.0018 | 0.0020 | 0.0021 | 0.0025 | 0.0030 | 87% |
| V–O | 1.693 | 1 | 0.0017 | 0.0018 | 0.0018 | 0.0020 | 0.0023 | 0.0027 | 82% |
| V–O | 1.699 | 1 | 0.0017 | 0.0018 | 0.0018 | 0.0020 | 0.0023 | 0.0027 | 88% |
| V–O | 1.703 | 1 | 0.0018 | 0.0019 | 0.0020 | 0.0022 | 0.0026 | 0.0032 | 87% |
| V–O | 1.713 | 1 | 0.0019 | 0.0020 | 0.0021 | 0.0024 | 0.0029 | 0.0035 | 85% |
| V–O | 1.716 | 1 | 0.0019 | 0.0019 | 0.0020 | 0.0022 | 0.0026 | 0.0032 | 81% |
| V–O | 1.738 | 1 | 0.0019 | 0.0020 | 0.0021 | 0.0023 | 0.0028 | 0.0034 | 85% |
| V–O | 1.747 | 1 | 0.0019 | 0.0019 | 0.0020 | 0.0022 | 0.0026 | 0.0031 | 83% |
| V–O | 1.762 | 1 | 0.0021 | 0.0021 | 0.0022 | 0.0024 | 0.0029 | 0.0034 | 86% |
| V–O | 1.768 | 1 | 0.0020 | 0.0020 | 0.0022 | 0.0024 | 0.0028 | 0.0034 | 86% |
| V–O | 1.802 | 1 | 0.0022 | 0.0022 | 0.0023 | 0.0026 | 0.0032 | 0.0038 | 81% |
| V–O | 1.822 | 1 | 0.0023 | 0.0023 | 0.0025 | 0.0028 | 0.0034 | 0.0042 | 80% |

Where a shell is narrow, a measurement sees its thermal σ² and the static variance of its lengths added together. By kind, and split at any gap of over 0.2 Å, these are:

| Pair | Contacts in the primitive cell | Mean length (Å) | Static variance (Å²) | Thermal σ² at 20 K (Å²) | At 300 K | Range of lengths (Å) | Range of σ² at 300 K |
| --- | --- | --- | --- | --- | --- | --- | --- |
| Ca–O | 7 | 2.427 | 0.0115 | 0.0055 | 0.0130 | 2.345 to 2.667 | 0.0073 to 0.0346 |
| Ti–O | 12 | 1.950 | 0.0094 | 0.0034 | 0.0059 | 1.753 to 2.133 | 0.0033 to 0.0094 |
| V–O | 16 | 1.717 | 0.0028 | 0.0019 | 0.0022 | 1.621 to 1.822 | 0.0015 to 0.0028 |

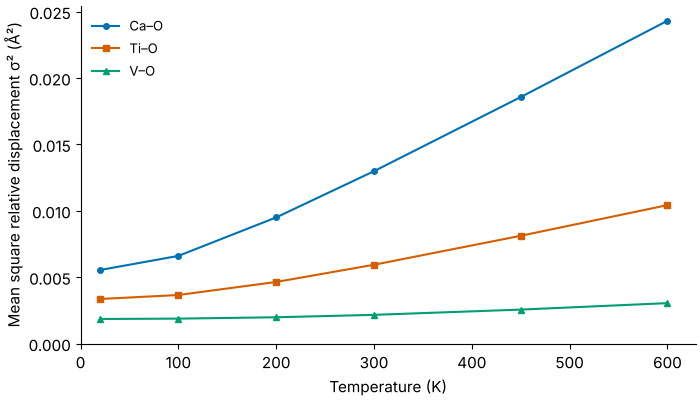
The mean σ² of each kind of near contact in S68. A stiff bond has a small value that rises slowly.

#### Pair distribution

Every pair within 13.5 Å adds a Gaussian of variance σ² at its distance. With ρᵢⱼ(r) the pairs of two elements per Å and per atom, each counted from both of its atoms, ρ the atoms per Å³ and w an element's weight, G(r) = Σ wᵢ·wⱼ·ρᵢⱼ(r)/(⟨w⟩²·r) − 4πr·ρ. Here ρ = 1/14.280. For X-rays w is taken as the atomic number, and for neutrons it is the natural element's scattering length in pymatgen's table. That length is negative for Ti and V, whose pairs with the other elements give negative peaks. At 300 K, in 1/Å²:

| r (Å) | X-rays | neutrons |
| --- | --- | --- |
| 1.20 | −1.06 | −1.06 |
| 1.30 | −1.14 | −1.14 |
| 1.40 | −1.23 | −1.23 |
| 1.50 | −1.31 | −1.32 |
| 1.60 | 0.27 | −1.64 |
| 1.70 | 4.44 | −2.66 |
| 1.80 | 1.92 | −3.18 |
| 1.90 | 0.53 | −4.14 |
| 2.00 | 0.09 | −4.05 |
| 2.10 | −1.04 | −2.80 |
| 2.20 | −1.49 | −1.89 |
| 2.30 | −1.24 | −0.72 |
| 2.40 | −1.20 | −0.35 |
| 2.50 | −1.53 | −0.14 |
| 2.60 | −1.23 | 3.11 |
| 2.70 | −0.55 | 7.76 |
| 2.80 | −0.36 | 9.39 |
| 2.90 | −1.12 | 5.22 |
| 3.00 | −1.60 | 0.92 |
| 3.10 | −1.15 | −0.69 |
| 3.20 | −0.72 | −1.04 |
| 3.30 | −0.17 | −1.01 |
| 3.40 | 0.99 | −1.09 |
| 3.50 | 1.33 | −1.16 |
| 3.60 | 1.41 | −1.12 |
| 3.70 | 0.17 | −1.35 |
| 3.80 | 0.23 | −0.91 |
| 3.90 | 0.24 | −0.50 |
| 4.00 | 0.05 | −1.32 |
| 4.10 | 0.22 | −1.77 |
| 4.20 | 0.43 | −1.96 |
| 4.30 | 0.59 | −1.94 |
| 4.40 | 0.47 | −1.35 |
| 4.50 | 0.33 | −0.77 |
| 4.60 | 0.35 | −0.57 |
| 4.70 | 0.00 | −0.05 |
| 4.80 | −0.13 | 0.83 |
| 4.90 | −0.01 | 1.50 |
| 5.00 | −0.26 | 1.66 |
| 5.10 | −0.51 | 1.57 |
| 5.20 | −0.06 | 2.05 |
| 5.30 | 1.25 | 2.93 |
| 5.40 | 1.54 | 2.88 |
| 5.50 | 1.00 | 1.63 |
| 5.60 | 1.01 | −0.16 |
| 5.70 | 0.48 | −1.71 |
| 5.80 | −0.48 | −2.40 |
| 5.90 | −0.73 | −2.19 |
| 6.00 | −0.58 | −1.31 |
| 6.10 | −0.71 | −0.31 |
| 6.20 | −0.97 | 0.09 |
| 6.30 | −1.12 | −0.24 |
| 6.40 | −0.85 | −0.59 |
| 6.50 | −0.11 | −0.26 |
| 6.60 | 0.29 | 0.55 |
| 6.70 | −0.06 | 1.23 |
| 6.80 | −0.31 | 1.27 |
| 6.90 | −0.05 | 0.71 |
| 7.00 | −0.13 | −0.17 |
| 7.10 | −0.28 | −1.00 |
| 7.20 | −0.52 | −1.42 |
| 7.30 | −0.87 | −1.30 |
| 7.40 | −0.74 | −0.86 |
| 7.50 | −0.30 | −0.49 |
| 7.60 | −0.12 | −0.24 |
| 7.70 | −0.15 | 0.00 |
| 7.80 | 0.00 | 0.32 |
| 7.90 | 0.13 | 0.85 |
| 8.00 | 0.02 | 1.44 |

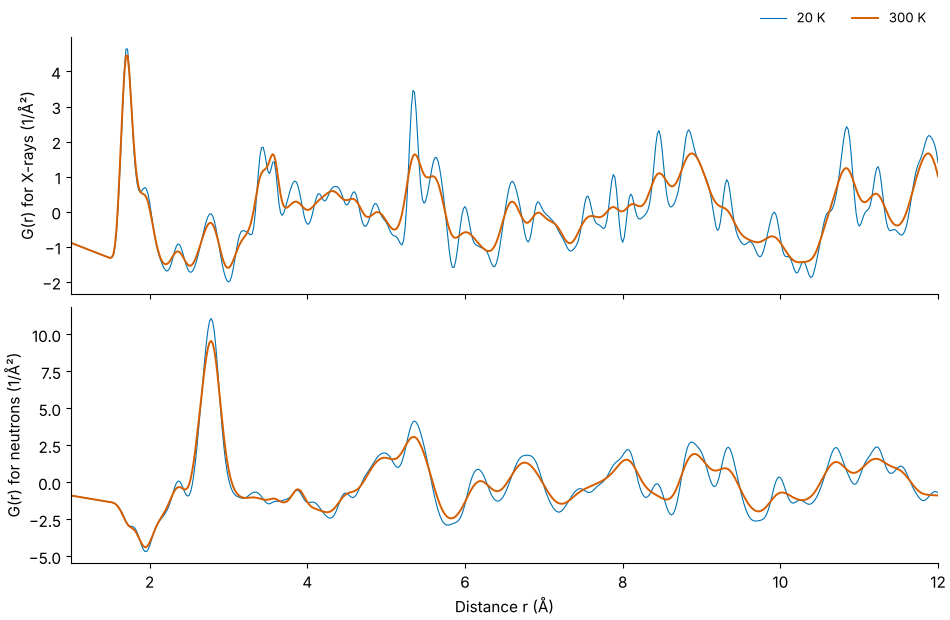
The reduced pair distribution function of S68 at 20 and 300 K, weighted for X-rays and for neutrons. The peaks' widths come from harmonic vibration alone, with no instrument's blur.

#### Kinetic energies and isotopes

An atom's kinetic energy K is half of its share of every mode's energy, and its mean force constant is its mass times its mean square angular frequency. K exceeds the classical 3kT/2 by an amount that, when hot, goes as the force constant over the mass, so among one element's sites the stiffest draws the heavy isotopes most. Modes too soft to count elsewhere are given their classical energy here. For a nominal isotope one unit heavier than the element's mean mass m, whether or not it has one, ln β = (K/kT − 3/2)/(m + 1), to first order in the mass. For the first site below at 300 K that is (54.130/25.852 − 1.5)/(16.00 + 1) = 34.93×10⁻³. Between two phases at equilibrium the difference of their 1000 ln β is the vibrational part of the fractionation, per thousand. In the heaviest elements the nucleus's size matters more.

| Element | Atoms | Nearest neighbour (Å) | K at 20 K (meV) | K at 300 K | K at 600 K | Force constant (N/m) | 1000 ln β at 300 K | At 600 K |
| --- | --- | --- | --- | --- | --- | --- | --- | --- |
| O | 1 | 1.693 | 37.779 | 54.130 | 86.379 | 238 | 34.93 | 10.04 |
| O | 1 | 1.621 | 37.639 | 55.272 | 87.275 | 265 | 37.53 | 11.06 |
| O | 1 | 1.633 | 39.855 | 55.757 | 87.439 | 268 | 38.64 | 11.24 |
| O | 1 | 1.762 | 39.465 | 54.461 | 86.364 | 234 | 35.69 | 10.02 |
| O | 1 | 1.703 | 37.877 | 54.360 | 86.530 | 242 | 35.46 | 10.21 |
| O | 1 | 1.713 | 39.612 | 54.532 | 86.481 | 239 | 35.85 | 10.15 |
| O | 1 | 1.753 | 37.122 | 53.435 | 85.915 | 225 | 33.35 | 9.51 |
| O | 1 | 1.768 | 38.506 | 54.226 | 86.294 | 233 | 35.15 | 9.94 |
| O | 1 | 1.716 | 40.495 | 54.635 | 86.470 | 238 | 36.08 | 10.14 |
| O | 1 | 1.693 | 40.776 | 55.119 | 86.842 | 249 | 37.18 | 10.57 |
| O | 1 | 1.671 | 38.805 | 54.853 | 86.842 | 251 | 36.58 | 10.57 |
| O | 1 | 1.747 | 40.259 | 54.364 | 86.274 | 232 | 35.47 | 9.92 |
| O | 1 | 1.685 | 39.668 | 54.849 | 86.743 | 247 | 36.57 | 10.45 |
| O | 1 | 1.699 | 40.588 | 55.363 | 87.020 | 254 | 37.74 | 10.77 |
| O | 1 | 1.738 | 41.223 | 55.082 | 86.711 | 244 | 37.10 | 10.42 |
| Ca | 1 | 2.345 | 19.094 | 42.449 | 79.447 | 122 | 3.46 | 0.89 |
| Ti | 1 | 1.836 | 25.905 | 46.187 | 81.531 | 310 | 5.86 | 1.57 |
| Ti | 1 | 1.753 | 27.673 | 46.963 | 81.962 | 345 | 6.48 | 1.74 |
| V | 1 | 1.633 | 38.176 | 54.553 | 86.549 | 768 | 11.75 | 3.35 |
| V | 1 | 1.685 | 38.590 | 54.499 | 86.434 | 754 | 11.71 | 3.31 |
| V | 1 | 1.621 | 37.911 | 54.444 | 86.495 | 764 | 11.67 | 3.33 |
| V | 1 | 1.671 | 38.706 | 54.636 | 86.537 | 764 | 11.81 | 3.34 |

### Limits

As a test, six supercells were drawn from the harmonic phonons' own distribution of displacements, with zero-point motion. This is the rms force that the harmonic constants miss in them, as a share of the whole, at the first of 100, 300 and 600 K where it passes 40%. The test's supercell is smaller than the phonons', and has harmonic constants of its own. A large share need not shift an element's mean frequency much.

| T (K) | All atoms of S68 | O | Ca | Ti | V |
| --- | --- | --- | --- | --- | --- |
| 600 | 37% | 38% | 50% | 48% | 31% |

The motion is harmonic, so the peaks are symmetric. These values have no error bar of their own. With the force constants interpolated between the supercell's own wave vectors, S68 has imaginary modes down to 0.48i THz, which are left out of any sum that meets them. At q = (−1/10, −1/20, −3/10) in the conventional cell's reciprocal axes, interpolation gives 0.48i THz, and a supercell that holds that wave vector gives 1.04 THz. So that mode is an artefact of the interpolation. False softness tends to overstate the atoms' thermal motion, and makes other values that hang on the lowest modes less sure. For Ca in S68 50% of the rms force isn't harmonic at 600 K, so that element's motion is rough from there. No separate long-range electric term is added to the phonons, so the splitting of longitudinal from transverse optical modes is missing at Γ and rough near it.

## Optical properties of CaTi2V4O15 in polymorph S68

It is one ordered structure, in space group P1.

#### Set-up

The cell has 22 atoms, and these vectors in Å, which fix the axes x, y and z and all fractional coordinates: a₁ = (5.3225, -0.0052, -0.0151); a₂ = (2.3433, 7.5096, -0.0196); a₃ = (2.0387, 2.4479, 7.7741). The ground state is that of r²SCAN+rVV10 in VASP, at 600 eV on a 5×3×3 mesh, with 176 valence electrons.

```
       N       E                     dE             d eps       ncg     rms          rms(c)
DAV:   1    -0.254424469228E+03   -0.25442E+03   -0.44253E+00  9104   0.252E+01    0.306E+00
DAV:   2    -0.254387203293E+03    0.37266E-01   -0.12632E+00  9128   0.220E+01    0.281E+00
DAV:   3    -0.254280003053E+03    0.10720E+00   -0.31298E-01  9152   0.121E+01    0.907E-01
DAV:   4    -0.254284712000E+03   -0.47089E-02   -0.72476E-02  9760   0.257E+00    0.555E-01
DAV:   5    -0.254285079634E+03   -0.36763E-03   -0.12935E-02  9760   0.126E+00    0.346E-01
DAV:   6    -0.254285575292E+03   -0.49566E-03   -0.44048E-03  9096   0.877E-01    0.177E-01
DAV:   7    -0.254285476063E+03    0.99229E-04   -0.15519E-03  9200   0.616E-01    0.798E-02
DAV:   8    -0.254285477539E+03   -0.14758E-05   -0.56103E-04  9200   0.241E-01    0.287E-02
DAV:   9    -0.254285486550E+03   -0.90113E-05   -0.14100E-04  7168   0.118E-01    0.184E-02
DAV:  10    -0.254285488509E+03   -0.19583E-05   -0.37479E-05  4976   0.702E-02
   1 F= -.25428549E+03 E0= -.25428549E+03  d E =-.440742E-21
```

Its density was then held while many empty bands were found on other meshes. ε₂ is the sum of the squared dipoles of all the vertical transitions at each energy, integrated by tetrahedra, and ε₁ follows from it by the Kramers–Kronig relation. This treats electrons and holes as independent, so it has no excitons, no local fields and no transitions that need a phonon. These are the optical run's main settings.

```
ENCUT = 600
NBANDS = 189
ISMEAR = -5
SIGMA = 0.03
METAGGA = R2SCAN
LUSE_VDW = True
BPARAM = 11.95
CPARAM = 0.0093
ICHARG = 11
LOPTICS = True
OMEGAMAX = 120
NEDOS = 12001
CSHIFT = 1e-06
```

#### Convergence

On the 4×3×3 mesh VASP's real part begins with the static tensor:

```
  frequency dependent      REAL DIELECTRIC FUNCTION (independent particle, no local field effects) density-density
     E(ev)        X           Y           Z          XY          YZ          ZX
    0.000000    4.977276    4.841017    4.810346    0.000763   -0.063863    0.055619
```

On the 6×4×4 mesh VASP's real part begins with the static tensor:

```
  frequency dependent      REAL DIELECTRIC FUNCTION (independent particle, no local field effects) density-density
     E(ev)        X           Y           Z          XY          YZ          ZX
    0.000000    4.976767    4.841518    4.811653    0.000810   -0.062807    0.054992
```

| Mesh | Distinct points | Bands | Complete to (eV) | Least direct gap (eV) | ε₁(0) along x | Along y | Along z | Mean |
| --- | --- | --- | --- | --- | --- | --- | --- | --- |
| 4×3×3 | 19 | 192 | 25.91 | 2.910 | 4.977 | 4.841 | 4.810 | 4.876 |
| 6×4×4 | 52 | 192 | 25.69 | 2.907 | 4.977 | 4.841 | 4.812 | 4.877 |

A run is complete up to its top band's lowest level, measured from the valence top. VASP rounds the number of bands up to suit its processors, so two meshes can have unlike numbers. The finer mesh is the one used from here on. As a check, the static limit was also summed directly from the dipoles at the mesh's points, as ε = 1 + (8π e²/V) Σ w r²/ΔE, where r² is the squared dipole as a mean over x, y and z, with e² = 14.400 eV Å, V = 311.22 Å³ and w each point's weight with its spins. That gives 4.879, against 4.877 from VASP. Up to 23 eV, where both runs are complete, this sum is 4.734 on the coarser mesh and 4.732 on the finer. The table shows how this sum and the oscillator strengths build up with the transitions' energy.

| Up to (eV) | ε₁(0) so far | Electrons' worth of strength |
| --- | --- | --- |
| 3 | 1.002 | 0.00 |
| 4 | 1.501 | 1.50 |
| 5 | 2.542 | 6.22 |
| 6 | 3.086 | 9.87 |
| 7 | 3.440 | 13.24 |
| 8 | 3.782 | 17.57 |
| 9 | 4.054 | 21.98 |
| 10 | 4.204 | 25.03 |
| 12 | 4.362 | 29.20 |
| 14 | 4.446 | 32.40 |
| 16 | 4.520 | 36.16 |
| 18 | 4.587 | 40.50 |
| 20 | 4.645 | 45.27 |
| 22 | 4.707 | 51.43 |
| 24 | 4.753 | 56.87 |
| 26 | 4.786 | 61.54 |
| 28 | 4.811 | 65.62 |
| 30 | 4.829 | 68.98 |
| all | 4.879 | 88.22 |

A complete set of bands would give about the cell's 176 electrons, so 88 are missing, all in transitions above 25.69 eV. One electron's strength at the energy ΔE adds (4π e² ħ²/mV)/ΔE² = 4.43 eV²/ΔE² to the static permittivity. So the permittivity here is too low, by at most 88 × 4.43/25.69² = 0.59, and by less as far as those transitions lie higher.

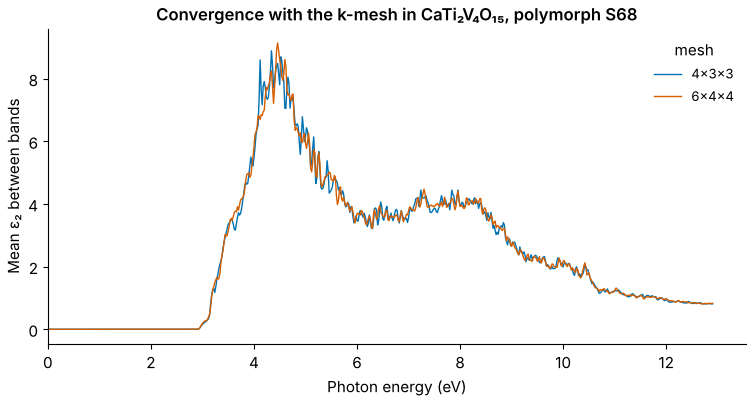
The mean ε₂ of transitions between bands on each k-mesh, as calculated, with no shift and no further smoothing.

#### The gap

The band edges were sought on the finer mesh and in a further run at the held density, at Γ and at the band edges' own points. These are VASP's levels in eV round the gap, where the edges and the least direct gap lie.

```
 k-point     1 :       0.0000    0.5000    0.0000
  band No.  band energies     occupation
     87       0.7117      2.00000
     88       1.0266      2.00000
     89       3.9333      0.00000
     90       3.9820      0.00000
 k-point     2 :       0.0000    0.0000   -0.5000
  band No.  band energies     occupation
     87       0.7643      2.00000
     88       0.8934      2.00000
     89       3.8431      0.00000
     90       3.9162      0.00000
```

So r²SCAN+rVV10 has the valence top at (0, 0.5, 0) and the conduction bottom at (0, 0, -0.5), and its gap is 3.8431 − 1.0266 = 2.817 eV. The least direct gap is 2.907 eV, at (0, 0.5, 0).

A semilocal functional tends to make gaps too narrow, so the levels were calculated again in the hybrid HSE06. A gap needs fewer k-points than a spectrum does. It was run at 500 eV on a 3×3×2 mesh, with the band edges' own points added at no weight where the mesh lacks them. r²SCAN was run first with the same settings and no rVV10, to give the starting orbitals and a gap to compare with.

```
 k-point    11 :       0.0000   -0.5000    0.0000
  band No.  band energies     occupation
     87       0.7246      2.00000
     88       1.0381      2.00000
     89       3.9471      0.00000
     90       3.9968      0.00000
 k-point     6 :       0.0000    0.0000    0.5000
  band No.  band energies     occupation
     87       0.7770      2.00000
     88       0.9052      2.00000
     89       3.8578      0.00000
     90       3.9298      0.00000
```

Its gap is 3.8578 − 1.0381 = 2.820 eV, and its least direct gap among these few points 2.909 eV. The hybrid then took these settings and cycles.

```
ENCUT = 500
NBANDS = 112
GGA = PE
LHFCALC = True
HFSCREEN = 0.20787
PRECFOCK = Fast
```

```
       N       E                     dE             d eps       ncg     rms          rms(c)
DAV:   1    -0.247613434360E+03   -0.24761E+03   -0.40080E+00  4584   0.298E+01    0.341E+00
DAV:   2    -0.247441075361E+03    0.17236E+00   -0.45579E-01  4700   0.103E+01    0.179E+00
DAV:   3    -0.247429330519E+03    0.11745E-01   -0.24675E-01  4784   0.608E+00    0.176E+00
DAV:   4    -0.247426327240E+03    0.30033E-02   -0.43313E-02  4728   0.281E+00    0.131E+00
DAV:   5    -0.247421674812E+03    0.46524E-02   -0.16408E-02  3984   0.129E+00    0.856E-01
DAV:   6    -0.247421812667E+03   -0.13786E-03   -0.57612E-03  3604   0.792E-01    0.601E-01
DAV:   7    -0.247421227182E+03    0.58548E-03   -0.60431E-04  2032   0.546E-01    0.447E-01
DAV:   8    -0.247421126613E+03    0.10057E-03   -0.61556E-04  2032   0.379E-01
   1 F= -.24742113E+03 E0= -.24742113E+03  d E =-.207316E-13
```

These are its levels at every point that was run.

```
 k-point     1 :       0.0000    0.0000    0.0000
  band No.  band energies     occupation
     87       0.1705      2.00000
     88       0.1861      2.00000
     89       4.3179      0.00000
     90       4.4004      0.00000
 k-point     2 :       0.3333    0.0000    0.0000
  band No.  band energies     occupation
     87       0.0331      2.00000
     88       0.1682      2.00000
     89       4.4426      0.00000
     90       4.6601      0.00000
 k-point     3 :       0.0000    0.3333    0.0000
  band No.  band energies     occupation
     87       0.0693      2.00000
     88       0.3627      2.00000
     89       4.4006      0.00000
     90       4.4762      0.00000
 k-point     4 :       0.3333    0.3333    0.0000
  band No.  band energies     occupation
     87       0.0599      2.00000
     88       0.2150      2.00000
     89       4.5716      0.00000
     90       4.6686      0.00000
 k-point     5 :      -0.3333    0.3333    0.0000
  band No.  band energies     occupation
     87       0.0564      2.00000
     88       0.2107      2.00000
     89       4.5445      0.00000
     90       4.7632      0.00000
 k-point     6 :       0.0000    0.0000    0.5000
  band No.  band energies     occupation
     87       0.1134      2.00000
     88       0.2479      2.00000
     89       4.3083      0.00000
     90       4.4039      0.00000
 k-point     7 :       0.3333    0.0000    0.5000
  band No.  band energies     occupation
     87       0.0286      2.00000
     88       0.1501      2.00000
     89       4.4227      0.00000
     90       4.6928      0.00000
 k-point     8 :       0.0000    0.3333    0.5000
  band No.  band energies     occupation
     87       0.1288      2.00000
     88       0.3075      2.00000
     89       4.4209      0.00000
     90       4.5104      0.00000
 k-point     9 :       0.3333    0.3333    0.5000
  band No.  band energies     occupation
     87       0.0579      2.00000
     88       0.2408      2.00000
     89       4.6076      0.00000
     90       4.6726      0.00000
 k-point    10 :      -0.3333    0.3333    0.5000
  band No.  band energies     occupation
     87       0.0660      2.00000
     88       0.1907      2.00000
     89       4.5520      0.00000
     90       4.7963      0.00000
 k-point    11 :       0.0000   -0.5000    0.0000
  band No.  band energies     occupation
     87       0.0639      2.00000
     88       0.3866      2.00000
     89       4.4258      0.00000
     90       4.4715      0.00000
```

The valence top lies at (0, -0.5, 0) and the conduction bottom at (0, 0, 0.5), so the gap is 4.3083 − 0.3866 = 3.922 eV. Among these points the least direct gap is 4.038 eV, at (0, 0.333, 0). At the same settings the hybrid thus changes the gap by +1.102 eV. Those settings, with no rVV10, a lower cutoff and fewer points, take the gap from r²SCAN+rVV10's 2.817 to 2.820 eV, which no error bar here covers. Against the gap of the spectrum's own bands, HSE06's lies 3.9217 − 2.8165 = 1.1052 eV higher. Moving all their empty levels up by that puts their least direct gap at 2.907 + 1.105 = 4.01 eV.

For an error bar both were run again on a 3×2×2 mesh. First r²SCAN, then HSE06:

```
 k-point     3 :       0.0000    0.5000    0.0000
  band No.  band energies     occupation
     87       0.7244      2.00000
     88       1.0381      2.00000
     89       3.9469      0.00000
     90       3.9962      0.00000
 k-point     5 :       0.0000    0.0000    0.5000
  band No.  band energies     occupation
     87       0.7770      2.00000
     88       0.9053      2.00000
     89       3.8579      0.00000
     90       3.9299      0.00000
```

```
 k-point     3 :       0.0000    0.5000    0.0000
  band No.  band energies     occupation
     87       0.0637      2.00000
     88       0.3864      2.00000
     89       4.4256      0.00000
     90       4.4711      0.00000
 k-point     5 :       0.0000    0.0000    0.5000
  band No.  band energies     occupation
     87       0.1132      2.00000
     88       0.2478      2.00000
     89       4.3082      0.00000
     90       4.4037      0.00000
```

Here the gaps are 3.8579 − 1.0381 = 2.820 eV and 4.3082 − 0.3864 = 3.922 eV, so the hybrid's change is +1.102 eV. HSE06's gaps on the two meshes differ by |3.9217 − 3.9218| = 0.0001 eV.

Spin–orbit coupling was left out, since no p, d or f shell of arsenic or a heavier element makes up 5% of either band edge.

#### Which transitions are allowed

A transition's oscillator strength along an axis is f = ΔE |r|² / (ħ²/2m), with r the dipole between its two states, read from VASP's file WAVEDER. It is added up over degenerate levels, for one spin. ħ²/2m is 3.810 eV Å². Here and below, physical constants are CODATA's. V1 is the highest filled band and C1 the lowest empty one. Here a transition counts as allowed if f reaches 0.05 along some axis, as forbidden if it stays under 0.001, and as weak in between. These are the lowest at the points of the further run, among those from at most the 11 highest filled bands to at most the 7 lowest empty ones, with r²SCAN+rVV10's own energies.

At (0, 0.5, 0):

| ΔE (eV) | From | To | r² along x, y, z (Å²) | f along x | f along y | f along z | Kind |
| --- | --- | --- | --- | --- | --- | --- | --- |
| 2.907 | V1 (O p 97%) | C1 (V d 51% and Ti d 39%) | 0.0133, 0.0001, 0.0010 | 0.0101 | 0.0001 | 0.0007 | weak |
| 2.955 | V1 (O p 97%) | C2 (V d 53% and Ti d 38%) | 0.0031, 0.0010, 0.0040 | 0.0024 | 0.0008 | 0.0031 | weak |
| 3.222 | V2 (O p 96%) | C1 (V d 51% and Ti d 39%) | 0.1459, 0.0080, 0.0282 | 0.1234 | 0.0068 | 0.0238 | allowed |
| 3.247 | V1 (O p 97%) | C3 (V d 53%, Ti d 32% and O p 12%) | 0.0001, 0.0394, 0.0068 | 0.0001 | 0.0336 | 0.0058 | weak |
| 3.253 | V3 (O p 96%) | C1 (V d 51% and Ti d 39%) | 0.0008, 0.0005, 0.0035 | 0.0007 | 0.0004 | 0.0030 | weak |
| 3.270 | V2 (O p 96%) | C2 (V d 53% and Ti d 38%) | 0.0064, 0.0017, 0.0484 | 0.0055 | 0.0015 | 0.0416 | weak |
| 3.302 | V3 (O p 96%) | C2 (V d 53% and Ti d 38%) | 0.0978, 0.0207, 0.0026 | 0.0848 | 0.0180 | 0.0022 | allowed |
| 3.327 | V1 (O p 97%) | C4 (V d 53%, Ti d 33% and O p 11%) | 0.0039, 0.0028, 0.0078 | 0.0034 | 0.0024 | 0.0069 | weak |
| 3.385 | V4 (O p 94%) | C1 (V d 51% and Ti d 39%) | 0.0000, 0.0084, 0.0004 | 0.0000 | 0.0074 | 0.0003 | weak |
| 3.434 | V4 (O p 94%) | C2 (V d 53% and Ti d 38%) | 0.7451, 0.0041, 0.0038 | 0.6715 | 0.0037 | 0.0034 | allowed |
| 3.434 | V5 (O p 94%) | C1 (V d 51% and Ti d 39%) | 0.5835, 0.0000, 0.0018 | 0.5259 | 0.0000 | 0.0016 | allowed |
| 3.473 | V1 (O p 97%) | C5 (Ti d 56%, V d 30% and O p 11%) | 0.0044, 0.0113, 0.0050 | 0.0040 | 0.0103 | 0.0046 | weak |

At (0, 0, -0.5):

| ΔE (eV) | From | To | r² along x, y, z (Å²) | f along x | f along y | f along z | Kind |
| --- | --- | --- | --- | --- | --- | --- | --- |
| 2.950 | V1 (O p 96%) | C1 (V d 52% and Ti d 40%) | 0.0088, 0.0400, 0.0873 | 0.0068 | 0.0310 | 0.0676 | allowed |
| 3.023 | V1 (O p 96%) | C2 (V d 53% and Ti d 37%) | 0.0423, 0.0167, 0.0007 | 0.0336 | 0.0132 | 0.0005 | weak |
| 3.079 | V2 (O p 96%) | C1 (V d 52% and Ti d 40%) | 0.0023, 0.0215, 0.0123 | 0.0018 | 0.0174 | 0.0099 | weak |
| 3.145 | V1 (O p 96%) | C3 (V d 49% and Ti d 41%) | 0.1245, 0.0006, 0.0033 | 0.1028 | 0.0005 | 0.0027 | allowed |
| 3.149 | V3 (O p 95%) | C1 (V d 52% and Ti d 40%) | 0.0043, 0.0026, 0.0345 | 0.0035 | 0.0021 | 0.0285 | weak |
| 3.152 | V2 (O p 96%) | C2 (V d 53% and Ti d 37%) | 0.1055, 0.0017, 0.0003 | 0.0872 | 0.0014 | 0.0002 | allowed |
| 3.222 | V3 (O p 95%) | C2 (V d 53% and Ti d 37%) | 0.0150, 0.0096, 0.0003 | 0.0126 | 0.0081 | 0.0003 | weak |
| 3.229 | V4 (O p 96%) | C1 (V d 52% and Ti d 40%) | 0.0030, 0.3012, 0.0010 | 0.0025 | 0.2553 | 0.0008 | allowed |
| 3.274 | V2 (O p 96%) | C3 (V d 49% and Ti d 41%) | 0.0059, 0.0000, 0.0013 | 0.0051 | 0.0000 | 0.0011 | weak |
| 3.287 | V5 (O p 94%) | C1 (V d 52% and Ti d 40%) | 0.1408, 0.0401, 0.0022 | 0.1215 | 0.0346 | 0.0019 | allowed |
| 3.302 | V4 (O p 96%) | C2 (V d 53% and Ti d 37%) | 0.0507, 0.0137, 0.0042 | 0.0439 | 0.0118 | 0.0036 | weak |
| 3.344 | V3 (O p 95%) | C3 (V d 49% and Ti d 41%) | 0.2820, 0.0001, 0.0004 | 0.2475 | 0.0001 | 0.0003 | allowed |

At Γ:

| ΔE (eV) | From | To | r² along x, y, z (Å²) | f along x | f along y | f along z | Kind |
| --- | --- | --- | --- | --- | --- | --- | --- |
| 3.011 | V1 (O p 96%) | C1 (V d 49% and Ti d 42%) | 0.0724, 0.0365, 0.0289 | 0.0573 | 0.0289 | 0.0228 | allowed |
| 3.035 | V2 (O p 96%) | C1 (V d 49% and Ti d 42%) | 0.0060, 0.0005, 0.0000 | 0.0048 | 0.0004 | 0.0000 | weak |
| 3.070 | V1 (O p 96%) | C2 (V d 51% and Ti d 39%) | 0.0643, 0.0013, 0.0106 | 0.0518 | 0.0010 | 0.0085 | allowed |
| 3.094 | V2 (O p 96%) | C2 (V d 51% and Ti d 39%) | 0.0640, 0.0060, 0.0001 | 0.0520 | 0.0049 | 0.0001 | allowed |
| 3.162 | V3 (O p 97%) | C1 (V d 49% and Ti d 42%) | 0.1181, 0.2097, 0.0396 | 0.0980 | 0.1740 | 0.0328 | allowed |
| 3.181 | V1 (O p 96%) | C3 (V d 49% and Ti d 42%) | 0.0835, 0.0173, 0.0004 | 0.0697 | 0.0145 | 0.0003 | allowed |
| 3.199 | V4 (O p 94%) | C1 (V d 49% and Ti d 42%) | 0.0017, 0.0300, 0.0196 | 0.0014 | 0.0252 | 0.0165 | weak |
| 3.205 | V2 (O p 96%) | C3 (V d 49% and Ti d 42%) | 0.2682, 0.0003, 0.0016 | 0.2256 | 0.0002 | 0.0013 | allowed |
| 3.221 | V3 (O p 97%) | C2 (V d 51% and Ti d 39%) | 0.2931, 0.0067, 0.0049 | 0.2478 | 0.0056 | 0.0042 | allowed |
| 3.259 | V4 (O p 94%) | C2 (V d 51% and Ti d 39%) | 0.0213, 0.0138, 0.0045 | 0.0182 | 0.0118 | 0.0038 | weak |
| 3.275 | V5 (O p 95%) | C1 (V d 49% and Ti d 42%) | 0.0219, 0.1645, 0.0010 | 0.0188 | 0.1414 | 0.0008 | allowed |
| 3.332 | V3 (O p 97%) | C3 (V d 49% and Ti d 42%) | 0.3425, 0.0202, 0.0000 | 0.2995 | 0.0177 | 0.0000 | allowed |

The lowest transition, at (0, 0.5, 0), goes from O p 97% to V d 51% and Ti d 39%. It is weak, with f = 0.010 along x. The lowest allowed one at the points listed lies 0.043 eV higher, at (0, 0, -0.5).

#### The spectrum

These are rows of VASP's imaginary part, every 0.1 eV and then every 0.5, on the 6×4×4 mesh, from just under the gap, before any shift.

```
  frequency dependent IMAGINARY DIELECTRIC FUNCTION (independent particle, no local field effects) density-density
     E(ev)      X         Y         Z        XY        YZ        ZX
    2.700000    0.000000    0.000000    0.000000    0.000000    0.000000    0.000000
    2.800000    0.000000    0.000000    0.000000    0.000000    0.000000    0.000000
    2.900000    0.000000    0.000000    0.000000    0.000000    0.000000    0.000000
    3.000000    0.162639    0.164324    0.259302   -0.008404    0.051327    0.121739
    3.100000    0.250189    0.350656    0.362959   -0.017511    0.090739    0.106805
    3.200000    1.368946    1.525503    0.850935   -0.382077   -0.019075    0.217444
    3.300000    2.054111    1.677372    1.027745   -0.224585    0.401376   -0.031319
    3.400000    3.764450    2.039046    1.764412   -0.170978    0.448880    0.439622
    3.500000    5.316929    2.157005    1.937982   -0.301363    0.242456    0.737250
    3.600000    5.398009    3.112176    2.327200    0.103380    0.498847    0.528295
    3.700000    5.156992    3.462669    2.640832    0.324383    0.293031    0.471660
    3.800000    5.325934    4.078241    3.344133    0.552513    0.068637    0.555858
    3.900000    6.406543    5.087387    3.527405    0.855893   -0.425148    0.525345
    4.000000    7.687794    5.953385    3.683132    0.231586   -0.894093    0.679007
    4.100000    8.880263    6.827035    4.511708   -0.022572   -1.185281    1.822460
    4.200000    8.834851    6.659360    5.374951    0.596100   -0.860615    1.470354
    4.300000    8.869076    7.522381    7.213524    0.681125   -0.493735    1.161775
    4.400000    8.822874    7.885282    6.490979    0.690697   -0.068275    1.121916
    4.500000    8.540473    9.552203    7.621864   -0.380412    0.568491    0.458655
    4.600000    8.291536    8.544119    9.100161   -0.263191    0.122938   -0.225930
    4.700000    6.080255    7.851110    8.395436   -0.209959   -0.072827    0.148460
    4.800000    5.659348    6.244200    7.069819   -0.220084    0.254677   -0.320057
    4.900000    5.311789    6.015562    7.685204    0.190142    0.020401   -0.397055
    5.000000    4.872869    5.905729    7.018748    0.053652   -0.350447   -0.886489
    5.100000    4.105487    5.504642    5.439790   -0.180298   -0.092531   -0.539221
    5.200000    3.940301    5.453130    5.156195   -0.476549   -0.099920   -0.738802
    5.300000    4.105742    4.558005    5.194950   -0.281469   -0.145291   -0.757766
    5.400000    4.656977    4.262264    5.651088   -0.398997   -0.018508   -1.157126
    5.500000    4.081566    4.686588    5.442296   -0.498470    0.307875   -0.985181
    5.600000    3.933668    4.300050    4.391211   -0.307912    0.036801   -0.574828
    5.700000    3.487249    4.715284    4.216693   -0.196122    0.170288   -0.543497
    5.800000    3.345911    4.655639    4.103774   -0.224316   -0.125446   -0.354308
    5.900000    3.313627    4.630932    3.949875   -0.353051    0.111386   -0.380635
    6.000000    3.254561    4.144766    3.667049   -0.221103   -0.041649   -0.357609
    6.100000    3.354370    4.245975    3.758099   -0.205074   -0.035204   -0.399912
    6.200000    2.916317    3.787828    3.438848   -0.165614   -0.405499   -0.283494
    6.300000    2.617790    3.531739    3.344508   -0.283628   -0.280865   -0.238012
    6.400000    3.496713    3.313921    3.936425   -0.179017   -0.324714   -0.073692
    6.500000    3.393179    3.586276    3.919310    0.035547   -0.377203   -0.051708
    6.600000    3.180938    3.403553    3.787711    0.079553   -0.134524   -0.011825
    6.700000    3.315712    3.379661    4.099404    0.186698   -0.193621    0.039361
    6.800000    3.277031    3.280601    3.866322    0.043194   -0.249399    0.021415
    6.900000    3.457059    3.183984    3.617933   -0.004690   -0.099406   -0.278730
    7.000000    3.857907    3.351833    4.141147    0.150976   -0.286530   -0.254880
    7.100000    3.481077    3.769177    4.178989    0.039853   -0.090959   -0.341250
    7.200000    3.872170    3.848727    4.602170   -0.094289   -0.028164   -0.170177
    7.300000    4.018930    4.349429    5.072613   -0.271016   -0.055134    0.091246
    7.400000    3.419281    3.799247    4.447049   -0.098789    0.111629    0.150232
    7.500000    3.515331    3.606471    4.603162   -0.115917    0.081384   -0.091787
    7.600000    3.557920    3.617674    4.589549    0.024277    0.012355   -0.087106
    7.700000    3.817134    3.743471    5.190098    0.112476   -0.232103   -0.142868
    7.800000    3.590380    3.490925    4.965101   -0.156397   -0.266360   -0.323299
    7.900000    3.733332    3.436746    4.230779   -0.238388   -0.128547   -0.199154
    8.000000    4.235135    3.047016    4.377212   -0.132550    0.047061   -0.069764
    8.100000    3.830645    3.380486    4.486867    0.154246    0.051879   -0.048703
    8.200000    3.941395    3.289815    5.065447    0.028315    0.212526    0.033706
    8.300000    4.347543    3.504733    4.748190    0.442856   -0.289697    0.153352
    8.400000    4.306584    3.539138    4.734266    0.456800   -0.119401   -0.007903
    8.500000    3.928501    3.331312    4.284290    0.281279   -0.150278    0.096134
    8.600000    3.733473    3.561965    3.868227    0.344061   -0.266568    0.193206
    8.700000    3.332845    3.335750    2.967051    0.256567   -0.048847    0.276091
    8.800000    3.111022    3.349104    3.067141    0.354607   -0.293250    0.347583
    8.900000    2.563078    2.971035    2.701381    0.286355   -0.360921    0.154404
    9.000000    2.544047    2.675390    2.723050    0.058005   -0.255600    0.023121
    9.100000    2.427010    2.345964    2.731540    0.054299   -0.143944    0.020586
    9.200000    2.321221    2.329652    2.635885   -0.006807   -0.148051   -0.276992
    9.300000    2.271137    2.229732    2.519118   -0.162457   -0.237038   -0.317567
    9.400000    1.770228    2.278201    2.386314   -0.150046   -0.408085   -0.240129
    9.500000    1.851250    2.533047    2.073211   -0.092806   -0.526565   -0.140804
    9.600000    2.372724    2.540878    1.965742   -0.089107   -0.401557   -0.149743
    9.700000    1.876850    2.305527    1.849726    0.026801   -0.124645    0.093035
    9.800000    2.024235    2.324213    1.961584   -0.096357   -0.034755    0.068606
    9.900000    1.972715    2.140638    2.204324   -0.081474   -0.007032   -0.097584
   10.000000    1.935617    2.197149    2.481842    0.004273    0.278553    0.245317
   10.100000    2.234772    1.968120    2.201149    0.103450    0.189789    0.248586
   10.200000    2.056315    1.791874    1.860066   -0.058946    0.136275    0.164054
   10.300000    1.610168    1.741673    1.981807   -0.075567    0.170646    0.124836
   10.400000    1.712988    1.758393    2.443472    0.059562    0.415860    0.127494
   10.500000    1.647141    1.497966    2.295268    0.187913    0.309290    0.383372
   10.600000    1.363090    1.212289    1.553470    0.081392    0.059745    0.081174
   10.700000    1.181222    1.150898    1.261947    0.044542   -0.049781   -0.015972
   10.800000    1.226561    1.201515    1.435685    0.047269   -0.123959   -0.049943
   10.900000    1.082956    1.073632    1.249294    0.040977   -0.076159    0.049875
   11.000000    1.194118    1.073097    1.416931    0.041408    0.039770    0.017460
   11.100000    1.124172    0.968294    1.366568    0.015065    0.086120   -0.001578
   11.200000    1.098407    0.959257    1.219896    0.042766    0.071615   -0.067307
   11.300000    1.162236    0.956660    1.174701    0.064626    0.119554   -0.072391
   11.400000    1.092125    0.932592    1.110457    0.070384    0.016237   -0.133113
   11.500000    1.125895    0.992355    1.123189    0.016693    0.106312   -0.130157
   11.600000    0.984190    1.016367    1.018585    0.029749    0.004007   -0.050888
   11.700000    0.959966    1.057592    1.033502    0.030156    0.041384   -0.064727
   11.800000    0.892848    1.090881    1.022855    0.048277   -0.010928   -0.020891
   11.900000    0.917688    1.177817    0.963672    0.058756   -0.061784   -0.003770
   12.000000    0.927024    1.025781    0.991627    0.099397   -0.064527   -0.004670
   12.100000    0.871992    0.953666    0.905800    0.078530   -0.055670   -0.020913
   12.200000    0.771806    0.925797    0.919245    0.028450   -0.056243    0.009508
   12.300000    0.817406    0.897841    0.923928    0.022995   -0.046930    0.039023
   12.400000    0.791292    0.955010    0.919306    0.004167   -0.100657    0.071057
   12.500000    0.755746    0.889734    0.873876   -0.006006   -0.102535    0.031087
   12.600000    0.719084    0.862817    0.891214    0.008443   -0.096495   -0.005481
   12.700000    0.726489    0.863198    0.822167    0.004070   -0.078751   -0.016091
   12.800000    0.752173    0.861070    0.854328   -0.009716   -0.061475   -0.000520
   12.900000    0.763221    0.879907    0.838780   -0.023437   -0.063410    0.001097
   13.000000    0.745829    0.873149    0.803331   -0.020619   -0.021420   -0.002566
   13.500000    0.840852    0.897383    0.853507    0.007866   -0.036493   -0.016686
   14.000000    0.838071    0.896988    0.963361   -0.000284    0.033764   -0.011833
   14.500000    0.844105    0.965285    0.862866   -0.008458    0.002076    0.019531
   15.000000    0.836775    0.895327    0.861919   -0.037304    0.002298    0.063425
   15.500000    0.854228    0.925364    0.793313   -0.000437    0.023284    0.043621
   16.000000    0.871259    0.901491    0.784885    0.051875   -0.006605    0.070615
   16.500000    0.960360    0.838132    0.817091    0.046134    0.001201    0.084924
   17.000000    0.944364    0.857443    0.872688    0.017272    0.006003    0.044274
   17.500000    0.914513    0.909667    0.963249    0.017280    0.042980    0.022097
   18.000000    0.904998    0.835666    0.977845    0.017445    0.033667    0.005021
   18.500000    0.868019    0.808164    0.953623    0.013325    0.025684    0.001130
   19.000000    0.849599    0.845796    0.919163    0.001846    0.043058   -0.043187
   19.500000    0.881030    0.891935    0.884235    0.017478    0.054890   -0.051610
   20.000000    0.931042    0.927279    0.925983    0.010022    0.040032   -0.017539
   20.500000    1.006605    1.000418    1.015667   -0.045709    0.041073   -0.048986
   21.000000    1.126265    1.061906    1.033298    0.006683   -0.014131    0.034972
   21.500000    1.072943    1.051631    0.947600   -0.064020   -0.067574   -0.071988
   22.000000    0.972158    0.927085    0.855179    0.005156   -0.059303   -0.020340
   22.500000    0.888507    0.869660    0.864601    0.007054   -0.021329   -0.007774
   23.000000    0.887447    0.832586    0.836646   -0.014207    0.042428    0.020921
   23.500000    0.821812    0.791848    0.754073    0.025388   -0.017728   -0.031961
```

Every transition under 30 eV was moved up by the 1.105 eV that brings the gap to HSE06's, with its dipole kept, and ε₁ was found again. That takes the mean static permittivity from 4.88 to 4.28, with principal values from 4.19 to 4.36.

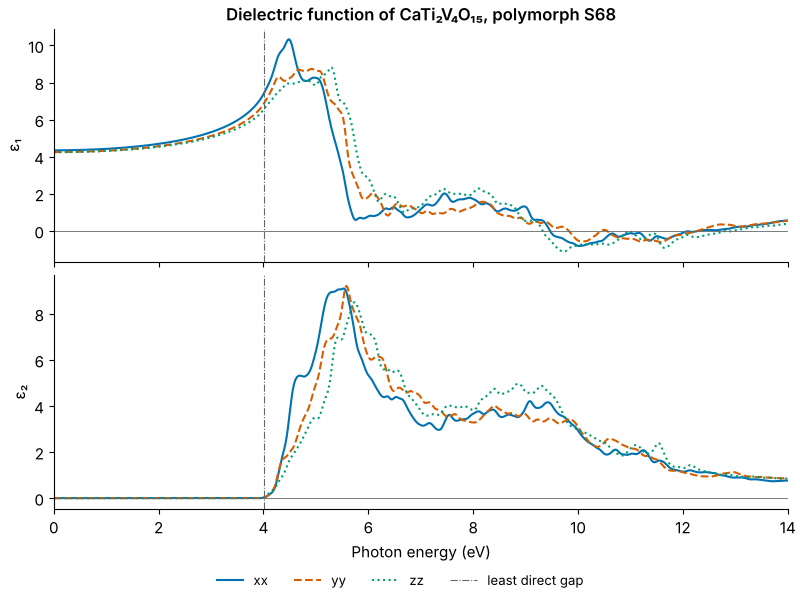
The real (top) and imaginary (bottom) diagonal parts of the dielectric tensor from independent transitions in r²SCAN+rVV10, moved up by 1.11 eV to HSE06's gap, smoothed by 0.05 eV.

The table gives the tensor that results, in the axes above, each value as a mean over 0.02 eV. The complex index is n + ik = √ε, the absorption coefficient is α = 4πk/λ, and the reflectance face on is |(√ε − 1)/(√ε + 1)|². In the table n, k and α are those of the mean of the tensor's diagonal, and R is the mean over its three principal polarisations.

| Energy (eV) | ε₁ xx | ε₁ yy | ε₁ zz | ε₁ xy | ε₁ xz | ε₁ yz | ε₂ xx | ε₂ yy | ε₂ zz | ε₂ xy | ε₂ xz | ε₂ yz | n | k | α (1/µm) | R (%) |
| --- | --- | --- | --- | --- | --- | --- | --- | --- | --- | --- | --- | --- | --- | --- | --- | --- |
| 0.0 | 4.34 | 4.25 | 4.24 | 0.00 | 0.04 | -0.05 | 0.00 | 0.00 | 0.00 | 0.00 | 0.00 | 0.00 | 2.068 | 0.000 | 0.00 | 12.1 |
| 0.5 | 4.36 | 4.26 | 4.26 | 0.00 | 0.04 | -0.05 | 0.00 | 0.00 | 0.00 | 0.00 | 0.00 | 0.00 | 2.072 | 0.000 | 0.00 | 12.2 |
| 1.0 | 4.42 | 4.32 | 4.31 | 0.00 | 0.04 | -0.05 | 0.00 | 0.00 | 0.00 | 0.00 | 0.00 | 0.00 | 2.085 | 0.000 | 0.00 | 12.4 |
| 1.5 | 4.53 | 4.41 | 4.40 | 0.00 | 0.04 | -0.06 | 0.00 | 0.00 | 0.00 | 0.00 | 0.00 | 0.00 | 2.109 | 0.000 | 0.00 | 12.7 |
| 2.0 | 4.69 | 4.56 | 4.53 | 0.00 | 0.05 | -0.06 | 0.00 | 0.00 | 0.00 | 0.00 | 0.00 | 0.00 | 2.144 | 0.000 | 0.00 | 13.2 |
| 2.5 | 4.94 | 4.78 | 4.74 | 0.00 | 0.06 | -0.06 | 0.00 | 0.00 | 0.00 | 0.00 | 0.00 | 0.00 | 2.195 | 0.000 | 0.00 | 14.0 |
| 3.0 | 5.32 | 5.12 | 5.04 | 0.00 | 0.09 | -0.06 | 0.00 | 0.00 | 0.00 | 0.00 | 0.00 | 0.00 | 2.271 | 0.000 | 0.00 | 15.1 |
| 3.1 | 5.42 | 5.21 | 5.12 | 0.00 | 0.09 | -0.06 | 0.00 | 0.00 | 0.00 | 0.00 | 0.00 | 0.00 | 2.291 | 0.000 | 0.00 | 15.4 |
| 3.2 | 5.53 | 5.30 | 5.20 | 0.00 | 0.10 | -0.06 | 0.00 | 0.00 | 0.00 | 0.00 | 0.00 | 0.00 | 2.312 | 0.000 | 0.00 | 15.7 |
| 3.3 | 5.66 | 5.41 | 5.30 | 0.00 | 0.11 | -0.06 | 0.00 | 0.00 | 0.00 | 0.00 | 0.00 | 0.00 | 2.335 | 0.000 | 0.00 | 16.0 |
| 3.4 | 5.80 | 5.53 | 5.40 | 0.00 | 0.12 | -0.06 | 0.00 | 0.00 | 0.00 | 0.00 | 0.00 | 0.00 | 2.361 | 0.000 | 0.00 | 16.4 |
| 3.5 | 5.96 | 5.66 | 5.52 | 0.00 | 0.13 | -0.06 | 0.00 | 0.00 | 0.00 | 0.00 | 0.00 | 0.00 | 2.390 | 0.000 | 0.00 | 16.8 |
| 3.6 | 6.14 | 5.82 | 5.65 | 0.00 | 0.14 | -0.06 | 0.00 | 0.00 | 0.00 | 0.00 | 0.00 | 0.00 | 2.423 | 0.000 | 0.00 | 17.3 |
| 3.7 | 6.36 | 5.99 | 5.81 | 0.00 | 0.16 | -0.05 | 0.00 | 0.00 | 0.00 | 0.00 | 0.00 | 0.00 | 2.460 | 0.000 | 0.00 | 17.8 |
| 3.8 | 6.61 | 6.20 | 5.99 | 0.00 | 0.18 | -0.05 | 0.00 | 0.00 | 0.00 | 0.00 | 0.00 | 0.00 | 2.504 | 0.000 | 0.00 | 18.4 |
| 3.9 | 6.93 | 6.46 | 6.21 | -0.01 | 0.21 | -0.04 | 0.00 | 0.00 | 0.00 | 0.00 | 0.00 | 0.00 | 2.556 | 0.000 | 0.00 | 19.1 |
| 4.0 | 7.35 | 6.81 | 6.51 | -0.02 | 0.27 | -0.01 | 0.00 | 0.00 | 0.00 | 0.00 | 0.00 | 0.00 | 2.625 | 0.000 | 0.00 | 20.1 |
| 4.1 | 7.93 | 7.31 | 6.91 | -0.04 | 0.33 | 0.02 | 0.14 | 0.15 | 0.24 | -0.01 | 0.11 | 0.05 | 2.718 | 0.032 | 1.34 | 21.3 |
| 4.2 | 8.63 | 7.86 | 7.22 | -0.10 | 0.30 | 0.04 | 0.25 | 0.33 | 0.34 | -0.02 | 0.10 | 0.08 | 2.811 | 0.055 | 2.33 | 22.6 |
| 4.3 | 9.67 | 8.47 | 7.53 | -0.13 | 0.26 | 0.15 | 1.29 | 1.47 | 0.83 | -0.37 | 0.22 | -0.02 | 2.932 | 0.204 | 8.90 | 24.3 |
| 4.4 | 9.71 | 7.93 | 7.80 | 0.21 | 0.40 | 0.06 | 2.09 | 1.72 | 1.03 | -0.24 | -0.03 | 0.40 | 2.925 | 0.276 | 12.30 | 24.4 |
| 4.5 | 10.67 | 8.24 | 7.90 | 0.13 | 0.74 | -0.26 | 3.66 | 2.02 | 1.75 | -0.16 | 0.40 | 0.47 | 3.017 | 0.411 | 18.74 | 25.8 |
| 4.6 | 9.25 | 8.62 | 8.01 | 0.39 | 0.38 | -0.31 | 5.27 | 2.12 | 1.92 | -0.30 | 0.73 | 0.25 | 2.983 | 0.520 | 24.25 | 26.2 |
| 4.7 | 8.34 | 8.72 | 8.05 | 0.61 | 0.09 | -0.48 | 5.37 | 3.06 | 2.29 | 0.08 | 0.56 | 0.48 | 2.955 | 0.604 | 28.78 | 26.3 |
| 4.8 | 8.13 | 8.50 | 8.03 | 0.56 | 0.15 | -0.57 | 5.16 | 3.56 | 2.78 | 0.29 | 0.53 | 0.18 | 2.940 | 0.652 | 31.72 | 26.3 |
| 4.9 | 8.18 | 8.76 | 8.07 | 0.47 | 0.24 | -1.03 | 5.35 | 4.05 | 3.32 | 0.54 | 0.54 | 0.09 | 2.974 | 0.713 | 35.39 | 27.0 |
| 5.0 | 8.16 | 8.43 | 7.61 | -0.08 | 0.25 | -0.84 | 6.35 | 5.06 | 3.54 | 0.86 | 0.53 | -0.42 | 2.962 | 0.841 | 42.64 | 27.8 |
| 5.1 | 8.12 | 8.86 | 8.51 | -0.45 | 0.46 | -1.03 | 7.62 | 5.87 | 3.65 | 0.30 | 0.67 | -0.84 | 3.061 | 0.933 | 48.24 | 29.5 |
| 5.2 | 6.79 | 7.53 | 8.30 | 0.19 | 0.32 | 0.09 | 8.94 | 6.91 | 4.55 | -0.06 | 1.83 | -1.26 | 2.975 | 1.143 | 60.26 | 30.7 |
| 5.3 | 5.41 | 6.82 | 9.39 | 0.25 | -0.26 | 0.36 | 8.90 | 6.74 | 5.30 | 0.55 | 1.51 | -0.90 | 2.936 | 1.188 | 63.84 | 31.3 |
| 5.4 | 4.78 | 6.73 | 7.53 | -0.45 | -1.26 | 0.47 | 8.83 | 7.55 | 7.16 | 0.72 | 1.31 | -0.53 | 2.867 | 1.368 | 74.88 | 32.5 |
| 5.5 | 3.72 | 6.79 | 7.02 | -1.07 | -1.15 | 0.76 | 8.69 | 7.72 | 6.40 | 0.73 | 1.04 | -0.23 | 2.778 | 1.369 | 76.31 | 32.2 |
| 5.6 | 1.62 | 3.83 | 6.36 | -0.86 | -1.77 | 0.45 | 8.71 | 9.66 | 7.67 | -0.36 | 0.49 | 0.57 | 2.595 | 1.673 | 94.94 | 35.2 |
| 5.7 | 0.91 | 3.25 | 5.81 | -0.39 | -1.30 | 0.02 | 8.11 | 8.48 | 8.88 | -0.28 | -0.17 | -0.01 | 2.495 | 1.702 | 98.33 | 35.1 |
| 5.8 | 0.75 | 2.56 | 3.80 | -0.21 | -1.17 | 0.25 | 6.16 | 7.70 | 8.35 | -0.21 | 0.18 | -0.11 | 2.252 | 1.644 | 96.65 | 32.9 |
| 5.9 | 0.59 | 1.47 | 2.84 | -0.20 | -1.41 | 0.04 | 5.72 | 6.37 | 7.22 | -0.18 | -0.26 | 0.26 | 2.034 | 1.582 | 94.61 | 31.5 |
| 6.0 | 0.84 | 1.61 | 2.97 | -0.11 | -1.12 | -0.31 | 5.27 | 6.05 | 7.42 | 0.14 | -0.37 | 0.06 | 2.039 | 1.532 | 93.17 | 30.2 |
| 6.1 | 0.55 | 1.98 | 2.20 | -0.27 | -1.13 | -0.20 | 4.97 | 6.01 | 7.08 | 0.04 | -0.82 | -0.33 | 1.975 | 1.524 | 94.23 | 30.1 |
| 6.2 | 0.64 | 1.40 | 0.98 | -0.77 | -0.69 | 0.19 | 4.41 | 5.83 | 5.79 | -0.16 | -0.61 | -0.15 | 1.795 | 1.488 | 93.49 | 29.0 |
| 6.3 | 0.94 | 0.65 | 1.80 | -0.19 | -0.54 | -0.08 | 4.11 | 5.82 | 5.39 | -0.54 | -0.74 | -0.11 | 1.783 | 1.432 | 91.43 | 27.3 |
| 6.4 | 0.70 | 0.65 | 1.47 | -0.19 | -0.49 | 0.19 | 4.32 | 4.69 | 5.41 | -0.29 | -0.77 | -0.15 | 1.709 | 1.406 | 91.21 | 26.8 |
| 6.5 | 1.46 | 1.37 | 1.91 | -0.26 | -0.40 | 0.13 | 4.60 | 4.40 | 5.63 | -0.39 | -1.11 | -0.01 | 1.831 | 1.331 | 87.70 | 25.0 |
| 6.6 | 1.15 | 1.16 | 1.25 | -0.08 | 0.01 | 0.06 | 4.14 | 4.84 | 5.51 | -0.51 | -1.02 | 0.27 | 1.755 | 1.376 | 92.03 | 25.6 |
| 6.7 | 0.52 | 0.93 | 0.63 | 0.33 | 0.22 | -0.20 | 4.14 | 4.54 | 4.61 | -0.39 | -0.62 | 0.03 | 1.609 | 1.377 | 93.50 | 25.9 |
| 6.8 | 0.62 | 1.19 | 1.11 | 0.02 | 0.30 | -0.21 | 3.64 | 4.80 | 4.37 | -0.19 | -0.59 | 0.13 | 1.636 | 1.305 | 89.91 | 24.2 |
| 6.9 | 0.94 | 1.26 | 1.30 | 0.05 | 0.23 | -0.06 | 3.30 | 4.59 | 4.05 | -0.20 | -0.38 | -0.13 | 1.630 | 1.221 | 85.41 | 22.3 |
| 7.0 | 1.21 | 0.94 | 1.36 | 0.02 | 0.19 | -0.16 | 3.24 | 4.56 | 3.88 | -0.33 | -0.38 | 0.12 | 1.618 | 1.203 | 85.36 | 21.8 |
| 7.1 | 1.54 | 1.25 | 1.72 | 0.18 | 0.08 | -0.20 | 3.22 | 4.10 | 3.63 | -0.23 | -0.34 | -0.04 | 1.651 | 1.105 | 79.52 | 19.9 |
| 7.2 | 1.34 | 0.85 | 1.95 | 0.21 | 0.17 | -0.26 | 3.33 | 4.25 | 3.74 | -0.24 | -0.41 | -0.05 | 1.643 | 1.148 | 83.80 | 21.0 |
| 7.3 | 1.57 | 1.10 | 2.09 | 0.12 | 0.31 | -0.34 | 2.91 | 3.78 | 3.45 | -0.15 | -0.26 | -0.36 | 1.630 | 1.037 | 76.71 | 18.6 |
| 7.4 | 2.03 | 0.94 | 2.40 | 0.16 | 0.27 | -0.20 | 2.70 | 3.59 | 3.40 | -0.29 | -0.24 | -0.27 | 1.656 | 0.976 | 73.17 | 17.7 |
| 7.5 | 2.11 | 1.08 | 2.27 | 0.35 | 0.19 | -0.05 | 3.48 | 3.33 | 3.92 | -0.20 | -0.08 | -0.31 | 1.708 | 1.048 | 79.63 | 19.3 |
| 7.6 | 1.40 | 1.20 | 1.97 | 0.26 | 0.38 | 0.05 | 3.44 | 3.57 | 3.90 | 0.03 | -0.09 | -0.38 | 1.653 | 1.100 | 84.76 | 20.0 |
| 7.7 | 1.58 | 0.87 | 1.84 | 0.25 | 0.12 | 0.13 | 3.29 | 3.54 | 3.91 | 0.06 | 0.00 | -0.16 | 1.625 | 1.101 | 85.90 | 20.0 |
| 7.8 | 1.60 | 1.15 | 2.04 | 0.04 | -0.09 | -0.06 | 3.37 | 3.36 | 4.05 | 0.19 | 0.06 | -0.18 | 1.662 | 1.080 | 85.39 | 19.5 |
| 7.9 | 1.74 | 1.10 | 1.82 | 0.13 | -0.03 | 0.04 | 3.32 | 3.33 | 3.91 | 0.02 | -0.01 | -0.25 | 1.643 | 1.071 | 85.77 | 19.3 |
| 8.0 | 1.64 | 1.33 | 1.88 | 0.04 | -0.17 | 0.13 | 3.52 | 3.20 | 3.68 | 0.01 | -0.25 | -0.12 | 1.650 | 1.051 | 85.19 | 18.8 |
| 8.1 | 1.62 | 1.55 | 2.42 | 0.10 | 0.08 | 0.14 | 3.81 | 3.33 | 4.10 | 0.14 | -0.28 | -0.28 | 1.739 | 1.077 | 88.45 | 19.7 |
| 8.2 | 1.43 | 1.54 | 2.04 | -0.11 | -0.01 | 0.10 | 3.50 | 3.68 | 4.23 | 0.08 | -0.31 | -0.13 | 1.707 | 1.114 | 92.56 | 20.3 |
| 8.3 | 1.31 | 1.36 | 1.89 | -0.15 | 0.34 | 0.32 | 3.90 | 3.85 | 4.59 | -0.08 | -0.21 | -0.08 | 1.718 | 1.197 | 100.69 | 22.2 |
| 8.4 | 1.17 | 1.21 | 1.79 | 0.09 | 0.44 | 0.18 | 4.00 | 4.29 | 5.00 | -0.28 | 0.03 | -0.07 | 1.738 | 1.275 | 108.58 | 23.9 |
| 8.5 | 1.08 | 0.99 | 1.46 | 0.23 | 0.14 | 0.13 | 3.43 | 3.80 | 4.43 | -0.13 | 0.15 | 0.09 | 1.618 | 1.201 | 103.47 | 22.0 |
| 8.6 | 1.27 | 0.73 | 1.51 | 0.23 | 0.03 | 0.07 | 3.49 | 3.65 | 4.60 | -0.10 | -0.07 | 0.07 | 1.621 | 1.207 | 105.20 | 22.2 |
| 8.7 | 1.04 | 0.87 | 1.37 | 0.15 | -0.08 | -0.14 | 3.60 | 3.61 | 4.61 | 0.03 | -0.06 | 0.04 | 1.610 | 1.224 | 107.95 | 22.5 |
| 8.8 | 1.05 | 0.60 | 1.38 | 0.08 | -0.17 | -0.18 | 3.72 | 3.72 | 5.08 | 0.09 | -0.18 | -0.22 | 1.628 | 1.281 | 114.22 | 23.9 |
| 8.9 | 1.29 | 0.84 | 0.80 | -0.03 | 0.14 | 0.15 | 3.59 | 3.48 | 4.95 | -0.12 | -0.32 | -0.26 | 1.597 | 1.255 | 113.19 | 23.0 |
| 9.0 | 1.36 | 0.36 | 0.46 | 0.08 | 0.32 | 0.14 | 3.76 | 3.53 | 4.29 | -0.22 | -0.21 | -0.09 | 1.525 | 1.265 | 115.35 | 23.7 |
| 9.1 | 0.64 | 0.26 | 0.41 | 0.41 | 0.15 | 0.17 | 4.28 | 3.15 | 4.47 | -0.16 | -0.05 | 0.04 | 1.488 | 1.333 | 122.99 | 25.3 |
| 9.2 | 0.77 | 0.67 | 0.58 | 0.29 | 0.15 | 0.10 | 3.81 | 3.39 | 4.53 | 0.12 | -0.07 | 0.03 | 1.523 | 1.284 | 119.71 | 24.0 |
| 9.3 | 0.61 | 0.45 | 0.20 | 0.31 | 0.41 | -0.13 | 3.90 | 3.27 | 5.00 | 0.02 | -0.04 | 0.19 | 1.500 | 1.353 | 127.50 | 25.6 |
| 9.4 | 0.25 | 0.58 | -0.29 | 0.42 | 0.05 | -0.13 | 4.33 | 3.39 | 4.70 | 0.37 | 0.15 | -0.24 | 1.471 | 1.408 | 134.15 | 27.2 |
| 9.5 | -0.31 | 0.16 | -0.59 | 0.21 | 0.17 | -0.10 | 4.29 | 3.55 | 4.68 | 0.43 | -0.02 | -0.12 | 1.402 | 1.488 | 143.25 | 29.6 |
| 9.6 | -0.40 | 0.10 | -1.00 | 0.25 | 0.25 | -0.20 | 3.86 | 3.32 | 4.31 | 0.28 | 0.07 | -0.12 | 1.308 | 1.465 | 142.50 | 29.9 |
| 9.7 | -0.35 | 0.31 | -1.04 | 0.03 | 0.41 | -0.04 | 3.67 | 3.40 | 3.78 | 0.33 | 0.15 | -0.16 | 1.280 | 1.413 | 138.94 | 29.1 |
| 9.8 | -0.63 | 0.09 | -1.09 | 0.01 | 0.23 | 0.03 | 3.42 | 3.39 | 3.07 | 0.25 | 0.28 | -0.02 | 1.183 | 1.393 | 138.41 | 30.1 |
| 9.9 | -0.64 | -0.30 | -0.82 | 0.03 | -0.02 | -0.09 | 3.13 | 3.39 | 3.08 | 0.33 | 0.35 | -0.27 | 1.155 | 1.386 | 139.12 | 29.9 |
| 10.0 | -0.90 | -0.55 | -0.82 | -0.19 | -0.16 | -0.13 | 2.76 | 3.05 | 2.83 | 0.32 | 0.22 | -0.29 | 1.053 | 1.367 | 138.52 | 30.8 |
| 10.1 | -0.79 | -0.50 | -0.68 | -0.25 | -0.32 | -0.07 | 2.57 | 2.67 | 2.75 | 0.08 | 0.03 | -0.22 | 1.021 | 1.305 | 133.60 | 29.6 |
| 10.2 | -0.70 | -0.57 | -0.78 | -0.21 | -0.26 | 0.11 | 2.42 | 2.39 | 2.75 | 0.05 | 0.02 | -0.16 | 0.982 | 1.283 | 132.68 | 29.5 |
| 10.3 | -0.72 | -0.32 | -0.81 | -0.23 | -0.13 | -0.21 | 2.36 | 2.34 | 2.69 | 0.02 | -0.28 | -0.13 | 0.981 | 1.257 | 131.19 | 29.1 |
| 10.4 | -0.48 | 0.04 | -0.64 | -0.23 | -0.06 | -0.14 | 2.24 | 2.19 | 2.54 | -0.13 | -0.30 | -0.24 | 0.998 | 1.164 | 122.74 | 25.9 |
| 10.5 | -0.43 | 0.10 | -0.61 | -0.08 | 0.07 | -0.01 | 1.81 | 2.32 | 2.38 | -0.15 | -0.24 | -0.43 | 0.969 | 1.120 | 119.19 | 24.9 |
| 10.6 | -0.16 | -0.15 | -0.80 | 0.03 | 0.14 | 0.16 | 1.86 | 2.57 | 2.14 | -0.09 | -0.15 | -0.54 | 0.963 | 1.138 | 122.29 | 25.1 |
| 10.7 | -0.06 | -0.20 | -0.58 | 0.04 | 0.23 | 0.46 | 2.26 | 2.49 | 1.94 | -0.09 | -0.15 | -0.41 | 0.992 | 1.125 | 121.96 | 23.9 |
| 10.8 | -0.33 | -0.39 | -0.42 | 0.07 | 0.22 | 0.48 | 1.87 | 2.32 | 1.85 | 0.03 | 0.09 | -0.15 | 0.913 | 1.102 | 120.57 | 25.2 |
| 10.9 | -0.25 | -0.42 | -0.08 | -0.01 | 0.07 | 0.43 | 2.00 | 2.32 | 1.92 | -0.08 | 0.05 | -0.04 | 0.960 | 1.084 | 119.73 | 23.6 |
| 11.0 | 0.00 | -0.34 | 0.11 | 0.03 | 0.22 | 0.49 | 1.95 | 2.12 | 2.16 | -0.08 | -0.09 | -0.01 | 1.001 | 1.038 | 115.73 | 21.8 |
| 11.1 | -0.09 | -0.39 | -0.16 | 0.15 | 0.38 | 0.47 | 1.88 | 2.16 | 2.38 | -0.03 | 0.17 | 0.22 | 0.984 | 1.087 | 122.31 | 24.3 |
| 11.2 | -0.02 | -0.57 | -0.46 | 0.11 | 0.15 | 0.25 | 2.11 | 1.92 | 2.17 | 0.08 | 0.20 | 0.17 | 0.936 | 1.106 | 125.53 | 25.5 |
| 11.3 | -0.55 | -0.45 | -0.34 | -0.08 | -0.11 | 0.17 | 2.11 | 1.81 | 1.86 | -0.02 | 0.20 | 0.16 | 0.875 | 1.101 | 126.06 | 26.2 |
| 11.4 | -0.64 | -0.63 | -0.24 | 0.04 | -0.06 | 0.01 | 1.65 | 1.80 | 2.00 | -0.07 | 0.14 | 0.21 | 0.831 | 1.092 | 126.16 | 27.2 |
| 11.5 | -0.15 | -0.47 | -0.02 | 0.17 | 0.16 | 0.35 | 1.68 | 1.77 | 2.44 | 0.04 | 0.11 | 0.37 | 0.939 | 1.046 | 121.97 | 24.2 |
| 11.6 | -0.34 | -0.59 | -0.91 | 0.04 | -0.07 | -0.08 | 1.65 | 1.49 | 2.24 | 0.17 | 0.34 | 0.29 | 0.801 | 1.120 | 131.73 | 28.9 |
| 11.7 | -0.51 | -0.46 | -0.91 | 0.04 | -0.15 | -0.11 | 1.42 | 1.22 | 1.60 | 0.08 | 0.09 | 0.07 | 0.677 | 1.042 | 123.52 | 30.2 |
| 11.8 | -0.30 | -0.28 | -0.63 | -0.03 | -0.18 | -0.17 | 1.22 | 1.16 | 1.30 | 0.06 | 0.02 | -0.02 | 0.666 | 0.920 | 110.01 | 26.4 |
| 11.9 | -0.21 | -0.22 | -0.45 | 0.00 | -0.05 | -0.01 | 1.23 | 1.20 | 1.44 | 0.05 | -0.05 | -0.13 | 0.716 | 0.899 | 108.44 | 23.6 |
| 12.0 | -0.10 | -0.21 | -0.35 | -0.02 | -0.02 | 0.11 | 1.09 | 1.09 | 1.25 | 0.04 | 0.04 | -0.08 | 0.687 | 0.831 | 101.01 | 22.2 |
| 12.1 | 0.03 | -0.10 | -0.13 | 0.00 | -0.10 | 0.16 | 1.19 | 1.08 | 1.39 | 0.04 | 0.02 | 0.03 | 0.759 | 0.803 | 98.49 | 18.9 |
| 12.2 | -0.08 | -0.07 | -0.38 | 0.01 | -0.08 | 0.07 | 1.13 | 0.98 | 1.38 | 0.02 | -0.01 | 0.09 | 0.706 | 0.824 | 101.87 | 21.2 |
| 12.3 | -0.01 | -0.02 | -0.35 | 0.04 | -0.09 | 0.05 | 1.11 | 0.97 | 1.23 | 0.04 | -0.07 | 0.08 | 0.701 | 0.787 | 98.11 | 20.2 |
| 12.4 | 0.06 | 0.12 | -0.27 | 0.01 | -0.06 | -0.01 | 1.15 | 0.95 | 1.18 | 0.07 | -0.08 | 0.12 | 0.730 | 0.749 | 94.17 | 17.9 |
| 12.5 | 0.00 | 0.16 | -0.23 | -0.02 | -0.02 | -0.02 | 1.11 | 0.94 | 1.12 | 0.07 | -0.13 | 0.02 | 0.720 | 0.734 | 93.02 | 17.7 |
| 12.6 | 0.05 | 0.30 | -0.13 | -0.02 | 0.06 | -0.02 | 1.12 | 0.98 | 1.12 | 0.02 | -0.13 | 0.10 | 0.757 | 0.708 | 90.36 | 15.6 |
| 12.7 | 0.09 | 0.39 | -0.08 | -0.02 | 0.04 | -0.04 | 0.98 | 1.01 | 1.01 | 0.03 | -0.05 | 0.00 | 0.756 | 0.661 | 85.10 | 14.6 |
| 12.8 | 0.08 | 0.33 | 0.01 | 0.02 | 0.10 | -0.03 | 0.97 | 1.06 | 1.03 | 0.03 | -0.07 | 0.04 | 0.764 | 0.667 | 86.57 | 14.3 |
| 12.9 | 0.12 | 0.31 | -0.06 | 0.01 | 0.09 | -0.10 | 0.90 | 1.10 | 1.03 | 0.05 | -0.03 | 0.00 | 0.755 | 0.670 | 87.58 | 14.9 |
| 13.0 | 0.21 | 0.23 | 0.04 | -0.01 | 0.06 | -0.02 | 0.91 | 1.17 | 0.96 | 0.06 | 0.00 | -0.06 | 0.769 | 0.657 | 86.54 | 13.9 |
| 13.1 | 0.24 | 0.22 | 0.08 | -0.02 | 0.05 | -0.04 | 0.92 | 1.02 | 0.99 | 0.10 | 0.00 | -0.06 | 0.767 | 0.637 | 84.58 | 13.1 |
| 13.2 | 0.22 | 0.28 | 0.14 | -0.06 | 0.08 | 0.00 | 0.88 | 0.96 | 0.91 | 0.08 | -0.02 | -0.06 | 0.758 | 0.602 | 80.52 | 12.2 |
| 13.3 | 0.30 | 0.32 | 0.22 | -0.08 | 0.07 | 0.00 | 0.78 | 0.93 | 0.91 | 0.03 | 0.01 | -0.06 | 0.772 | 0.565 | 76.15 | 10.7 |
| 13.4 | 0.33 | 0.38 | 0.20 | -0.06 | 0.08 | -0.02 | 0.81 | 0.89 | 0.92 | 0.02 | 0.04 | -0.04 | 0.783 | 0.559 | 75.90 | 10.4 |
| 13.5 | 0.35 | 0.38 | 0.22 | -0.07 | 0.03 | 0.00 | 0.79 | 0.95 | 0.91 | 0.01 | 0.06 | -0.09 | 0.791 | 0.556 | 76.10 | 10.1 |
| 13.6 | 0.38 | 0.42 | 0.28 | -0.04 | -0.01 | -0.01 | 0.76 | 0.89 | 0.88 | -0.01 | 0.03 | -0.10 | 0.798 | 0.526 | 72.51 | 9.1 |
| 13.7 | 0.45 | 0.45 | 0.28 | -0.04 | -0.01 | 0.05 | 0.72 | 0.86 | 0.89 | 0.01 | 0.00 | -0.10 | 0.808 | 0.510 | 70.80 | 8.4 |
| 13.8 | 0.50 | 0.47 | 0.31 | -0.05 | 0.01 | 0.07 | 0.73 | 0.86 | 0.83 | 0.00 | -0.01 | -0.08 | 0.818 | 0.493 | 69.00 | 7.9 |
| 13.9 | 0.54 | 0.51 | 0.36 | -0.05 | 0.03 | 0.08 | 0.75 | 0.85 | 0.85 | -0.01 | 0.00 | -0.06 | 0.840 | 0.487 | 68.63 | 7.4 |
| 14.0 | 0.56 | 0.55 | 0.37 | -0.04 | 0.03 | 0.08 | 0.77 | 0.88 | 0.84 | -0.02 | 0.00 | -0.06 | 0.854 | 0.485 | 68.80 | 7.1 |
| 14.5 | 0.66 | 0.63 | 0.55 | 0.00 | 0.01 | 0.05 | 0.86 | 0.90 | 0.85 | 0.00 | 0.00 | -0.02 | 0.915 | 0.474 | 69.67 | 6.0 |
| 15.0 | 0.73 | 0.68 | 0.59 | -0.04 | 0.04 | 0.06 | 0.81 | 0.85 | 0.93 | 0.01 | 0.01 | 0.03 | 0.938 | 0.459 | 69.77 | 5.5 |
| 15.5 | 0.75 | 0.68 | 0.55 | 0.02 | 0.06 | 0.02 | 0.86 | 1.01 | 0.91 | -0.03 | 0.02 | 0.01 | 0.948 | 0.488 | 76.67 | 6.1 |
| 16.0 | 0.74 | 0.65 | 0.65 | 0.00 | 0.05 | 0.03 | 0.88 | 0.88 | 0.84 | -0.04 | 0.04 | 0.00 | 0.944 | 0.458 | 74.29 | 5.4 |
| 16.5 | 0.82 | 0.76 | 0.60 | 0.04 | 0.02 | 0.03 | 0.87 | 0.88 | 0.83 | 0.01 | 0.04 | 0.00 | 0.961 | 0.446 | 74.57 | 5.0 |
| 17.0 | 0.86 | 0.73 | 0.74 | 0.03 | 0.02 | 0.04 | 0.89 | 0.92 | 0.76 | 0.06 | 0.08 | 0.00 | 0.982 | 0.435 | 74.98 | 4.6 |
| 17.5 | 0.88 | 0.75 | 0.78 | -0.01 | -0.02 | 0.03 | 0.89 | 0.82 | 0.79 | 0.04 | 0.09 | 0.00 | 0.989 | 0.421 | 74.71 | 4.3 |
| 18.0 | 0.80 | 0.76 | 0.81 | 0.00 | -0.07 | 0.04 | 0.94 | 0.87 | 0.88 | 0.03 | 0.03 | 0.00 | 0.997 | 0.449 | 81.90 | 4.9 |
| 18.5 | 0.77 | 0.75 | 0.83 | -0.01 | -0.06 | 0.06 | 0.91 | 0.93 | 0.94 | 0.01 | 0.02 | 0.03 | 1.001 | 0.465 | 87.12 | 5.2 |
| 19.0 | 0.80 | 0.73 | 0.80 | 0.02 | -0.06 | 0.03 | 0.89 | 0.86 | 1.00 | -0.01 | 0.04 | 0.02 | 0.994 | 0.461 | 88.78 | 5.1 |
| 19.5 | 0.72 | 0.78 | 0.68 | -0.03 | -0.05 | 0.02 | 0.89 | 0.81 | 0.98 | 0.03 | -0.01 | 0.01 | 0.970 | 0.459 | 90.79 | 5.2 |
| 20.0 | 0.78 | 0.83 | 0.67 | -0.03 | -0.06 | 0.04 | 0.85 | 0.82 | 0.91 | 0.00 | -0.02 | 0.02 | 0.976 | 0.441 | 89.42 | 4.8 |
| 20.5 | 0.90 | 0.83 | 0.69 | -0.01 | -0.03 | 0.04 | 0.78 | 0.86 | 0.87 | 0.01 | -0.05 | 0.03 | 0.993 | 0.420 | 87.37 | 4.3 |
| 21.0 | 0.89 | 0.86 | 0.77 | -0.03 | 0.00 | 0.00 | 0.95 | 0.88 | 0.89 | -0.02 | -0.03 | 0.02 | 1.019 | 0.446 | 94.83 | 4.7 |
| 21.5 | 0.87 | 0.79 | 0.75 | -0.02 | -0.01 | 0.00 | 1.02 | 1.03 | 0.98 | -0.07 | -0.04 | 0.05 | 1.023 | 0.493 | 107.47 | 5.6 |
| 22.0 | 0.81 | 0.76 | 0.59 | -0.02 | -0.02 | -0.05 | 1.18 | 1.08 | 1.11 | 0.01 | 0.06 | 0.04 | 1.014 | 0.554 | 123.51 | 7.1 |
| 22.5 | 0.60 | 0.42 | 0.43 | -0.01 | -0.02 | -0.07 | 1.05 | 1.12 | 0.95 | -0.02 | -0.06 | 0.00 | 0.903 | 0.577 | 131.51 | 8.7 |
| 23.0 | 0.53 | 0.46 | 0.47 | 0.04 | 0.01 | -0.04 | 1.03 | 0.96 | 0.92 | -0.02 | -0.03 | -0.03 | 0.886 | 0.547 | 127.60 | 8.1 |
| 23.5 | 0.39 | 0.39 | 0.43 | -0.01 | 0.00 | 0.05 | 0.90 | 0.89 | 0.85 | 0.01 | 0.00 | -0.02 | 0.828 | 0.531 | 126.54 | 8.6 |
| 24.0 | 0.42 | 0.45 | 0.40 | -0.01 | 0.00 | 0.01 | 0.91 | 0.83 | 0.92 | 0.02 | 0.01 | 0.04 | 0.838 | 0.530 | 128.81 | 8.4 |
| 24.5 | 0.44 | 0.40 | 0.34 | 0.01 | -0.02 | 0.03 | 0.78 | 0.78 | 0.74 | 0.02 | -0.01 | -0.03 | 0.792 | 0.483 | 120.06 | 8.1 |
| 25.0 | 0.43 | 0.41 | 0.40 | -0.01 | -0.01 | 0.03 | 0.74 | 0.71 | 0.69 | 0.01 | -0.01 | 0.01 | 0.785 | 0.454 | 114.98 | 7.4 |

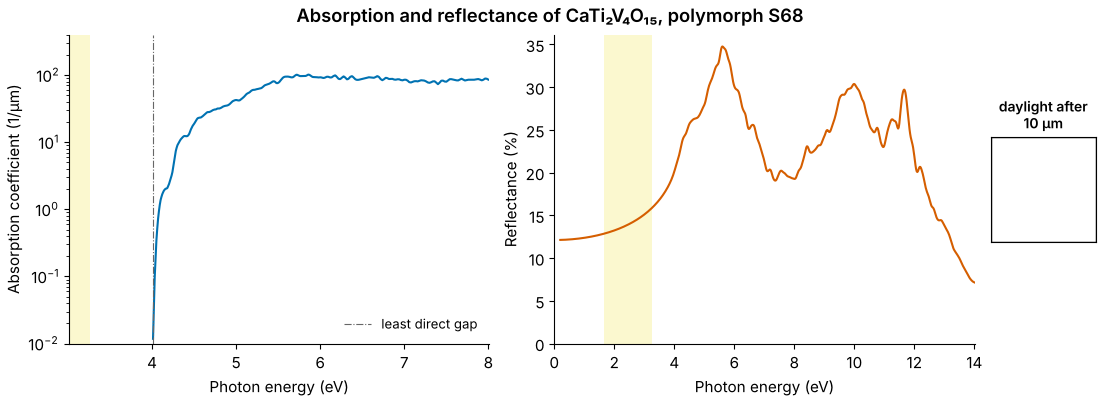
The absorption coefficient of the mean permittivity (left), and the reflectance face on as a mean over polarisations, smoothed by 0.05 eV (middle), moved up by 1.11 eV to HSE06's gap. Yellow marks the visible range. The square is the colour of daylight after 10 µm of the crystal, with no loss to reflection.

Daylight that has passed 10 µm of the crystal has the CIELAB coordinates L* 100, a* 0, b* 0, which is colourless. With no shift it has L* 100, a* -2, b* 4, which is colourless. Daylight and the eye are the CIE's standards, D65 and the observer of 1931. Excitons, which are left out, absorb below the gap, and so could colour it.

These are the most prominent peaks of the mean ε₂ between bands below 14 eV, after smoothing by 0.1 eV. The shares are those of the transitions within 0.25 eV of each, by the shells on which they start and end.

| Energy (eV) | ε₂ | Largest shares |
| --- | --- | --- |
| 5.60 | 8.26 | O p → V d 48%, O p → Ti d 27% and O p → O p 14% |

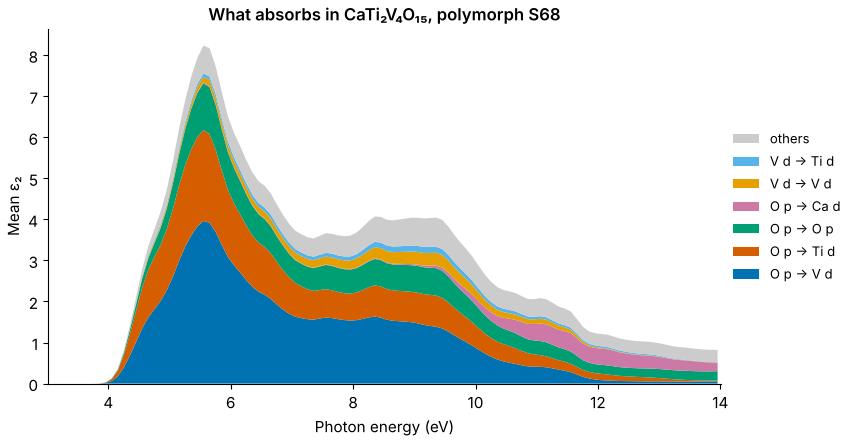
The mean ε₂, moved up by 1.11 eV to HSE06's gap, smoothed by 0.1 eV and split by the shells on which its transitions start and end. The shares are those at the coarser mesh's points, by the states' weights in the atoms' spheres.

#### Energy loss and films

A fast electron loses energy in proportion to −Im(1/ε), which peaks at a plasmon, where ε₁ passes through zero. A peak at which ε₁ stays far from zero comes from transitions between bands, and the main plasmon can lie above the range shown. Local fields, which are left out, move such peaks, and transitions above 30 eV count here only by their static part. The curve is highest near the end of its range, and isn't reliable there, since local fields can damp such a rise strongly and the calculated bands are running out.

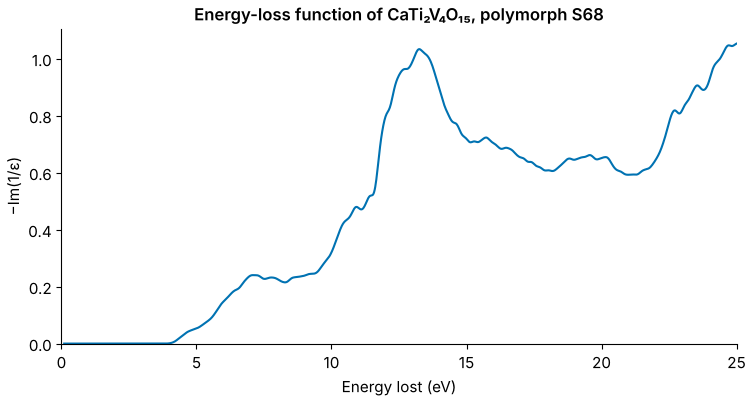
The loss function of the mean permittivity, as fast electrons would see it at small angles, moved up by 1.11 eV to HSE06's gap, smoothed by 0.1 eV.

| Peak (eV) | −Im(1/ε) | ε₁ there | ε₂ there |
| --- | --- | --- | --- |
| 13.26 | 1.03 | 0.23 | 0.88 |

A free-standing film of thickness d passes the share |(1 − r²) e^(iδ) / (1 − r² e^(2iδ))|² of the light, with r = (√ε − 1)/(√ε + 1) and δ = 2π √ε d/λ. The table gives it in %, for the mean permittivity.

| Wavelength (nm) | 50 nm | 200 nm | 1000 nm |
| --- | --- | --- | --- |
| 193 | 1.2 | 0.0 | 0.0 |
| 248 | 6.7 | 0.0 | 0.0 |
| 355 | 58.4 | 60.2 | 51.3 |
| 405 | 55.0 | 69.5 | 67.1 |
| 486 | 57.2 | 80.9 | 97.3 |
| 589 | 62.8 | 58.7 | 67.1 |
| 656 | 66.4 | 68.6 | 59.0 |
| 1064 | 82.1 | 79.9 | 97.2 |
| 1550 | 90.3 | 61.3 | 69.0 |
| 2500 | 96.0 | 68.0 | 67.2 |

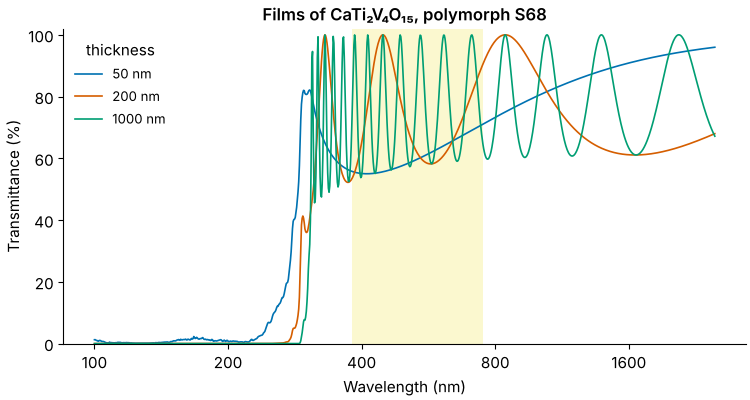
The transmittance of free-standing films of fine grains, with their interference fringes, moved up by 1.11 eV to HSE06's gap. Yellow marks the visible range.

#### Refractive index

Under the gap the principal indices are the roots of the tensor's eigenvalues, and the birefringence is the greatest less the least. The lattice's part, which lowers the index in the infrared, is left out.

| Wavelength (nm) | Least | Middle | Greatest | Mean | Birefringence |
| --- | --- | --- | --- | --- | --- |
| 355 | 2.336 | 2.381 | 2.445 | 2.388 | 0.109 |
| 405 | 2.244 | 2.279 | 2.325 | 2.283 | 0.081 |
| 486 | 2.170 | 2.201 | 2.234 | 2.202 | 0.064 |
| 589 | 2.125 | 2.153 | 2.180 | 2.153 | 0.055 |
| 656 | 2.108 | 2.136 | 2.160 | 2.135 | 0.052 |
| 1064 | 2.068 | 2.094 | 2.113 | 2.092 | 0.045 |
| 1550 | 2.056 | 2.081 | 2.100 | 2.079 | 0.043 |
| 2500 | 2.050 | 2.075 | 2.092 | 2.072 | 0.042 |
| 5000 | 2.047 | 2.072 | 2.089 | 2.069 | 0.042 |

The Abbe number is (n₅₈₉ − 1)/(n₄₈₆ − n₆₅₆) = 1.1531/0.06696 = 17. Infrared phonons and excitons, which are missing, would both lower it.

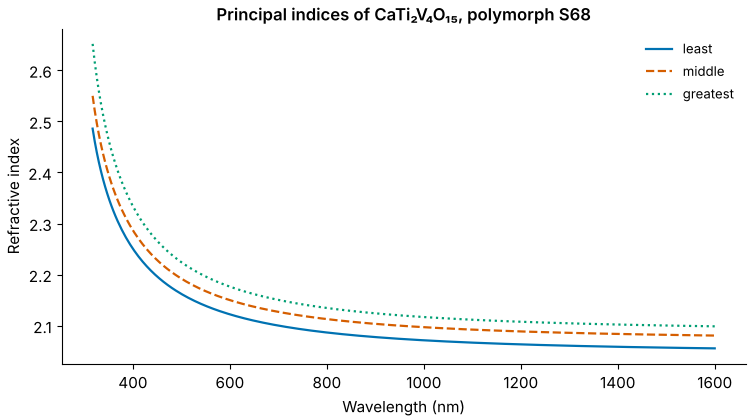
The three principal refractive indices where the crystal doesn't absorb by direct transitions, moved up by 1.11 eV to HSE06's gap. The lattice's part is left out.

Up to 3.01 eV the mean permittivity fits Sellmeier's form n² = 2.1387 + 2.1389 λ²/(λ² − 0.04980), with λ in µm, and misses by 4.0e-04 as a root mean square. From it come the group index, n − λ dn/dλ, and the dispersion of the group velocity, λ³/(2πc²) d²n/dλ². The lattice's part, which turns the dispersion negative in the infrared, is left out.

| Wavelength (nm) | Index | Group index | Dispersion (fs²/mm) |
| --- | --- | --- | --- |
| 486 | 2.202 | 2.531 | 1109 |
| 589 | 2.153 | 2.348 | 726 |
| 656 | 2.135 | 2.283 | 595 |
| 1064 | 2.092 | 2.141 | 293 |
| 1550 | 2.079 | 2.101 | 188 |
| 2500 | 2.072 | 2.081 | 112 |

#### Excitons

The gap is indirect, so this is the exciton between the two band edges, and not the one that light makes directly. The band structure's run gave the edges' curvatures along x, y and z, as inverse masses in units of the free electron's: 0.462, 0.241, 0.262 for holes and -0.084, 0.929, 0.021 for electrons. Their means are 0.322 and 0.289, so the reduced mass is μ = 1/(0.322 + 0.289) = 1.638. With the electronic permittivity ε = 4.28, the hydrogen model binds an exciton by 13.606 eV × μ/ε² = 1219 meV, at a radius of 0.529 Å × ε/μ = 1.4 Å. That radius is under 8 Å, the least at which the model is trusted here, so the number only says that the exciton is tightly bound.

#### Error bars

Each value was found again from the coarser mesh's spectrum, and with the gap raised by its own error bar. Its error bar is the root of the sum of the two changes' squares. That covers the sampling of the Brillouin zone alone. The last column has each value with r²SCAN+rVV10's own gap, and so shows how much it hangs on the functional. Neither covers excitons, local fields or the lattice's motion.

|  | Finer mesh | Coarser mesh | Gap raised by its error bar | ± | With no shift |
| --- | --- | --- | --- | --- | --- |
| Mean electronic permittivity after the shift | 4.277 | 4.277 | 4.277 | 0.000 | 4.877 |
| Least principal permittivity | 4.186 | 4.185 | 4.186 | 0.001 | 4.753 |
| Greatest principal permittivity | 4.358 | 4.359 | 4.358 | 0.001 | 4.996 |
| Mean index at 589 nm | 2.1531 | 2.1530 | 2.1530 | 0.0001 | 2.3755 |
| Birefringence at 589 nm without local fields | 0.0548 | 0.0554 | 0.0548 | 0.0006 | 0.0917 |
| Abbe number | 17.2 | 17.2 | 17.2 | 0.0 | 8.6 |
| Energy at which absorption first reaches 1 per µm (eV) | 4.085 | 4.092 | 4.085 | 0.007 | 2.997 |
| Absorption 0.5 eV above the least direct gap (1/µm) | 19.83 | 20.16 | 19.83 | 0.33 | 14.74 |
| Absorption 1 eV above the least direct gap (1/µm) | 42.27 | 41.76 | 42.27 | 0.51 | 32.73 |
| Reflectance at 589 nm (%) | 13.37 | 13.37 | 13.37 | 0.00 | 16.60 |

The error bar of HSE06's gaps is the 0.0001 eV between its two meshes, and covers the mesh alone.

#### Limits

The least gap is 0.09 eV under the least direct one, and absorption between the two, which needs a phonon, is left out.

The shift rests on HSE06. Another hybrid can give another gap, which the error bars don't cover.

The exciton's radius is too small for the hydrogen model, so its binding is only a rough size.

Local fields differ between the axes, so they can change the birefringence by far more than its error bar here. A self-consistent response to a field includes them, and this spectrum doesn't.



Further known sources of error: the limited number of empty bands.

## Carrier masses of CaTi2V4O15 (S68)

The bands are VASP's, in r²SCAN, with a Hubbard U where the polymorph has one.

The values are those of state S68, which stands for the polymorph.

### The bands

The cell, in Å, is the one relaxed in r²SCAN+rVV10, with 22 atoms. Tensors below are in its Cartesian frame, directions in square brackets are the nearest short multiples of its vectors, within 8°, and k-points are fractions of its reciprocal vectors.

```
    5.3225    -0.0052    -0.0151
    2.3433     7.5096    -0.0196
    2.0387     2.4479     7.7741
```

The density was found in r²SCAN without spin–orbit coupling, in VASP, with plane waves to 500 eV on a 5×4×4 mesh. rVV10, which serves the forces, is left out.

VASP printed these iterations, with the energy, its change and the residuals:

```
       N       E                     dE             d eps       ncg     rms          rms(c)
DAV:   1    -0.260418092157E+03   -0.26042E+03   -0.60468E+00 17136   0.337E+01    0.631E+00
DAV:   2    -0.260223954665E+03    0.19414E+00   -0.47616E+00 16688   0.406E+01    0.656E+00
DAV:   3    -0.259584910305E+03    0.63904E+00   -0.12982E+00 17056   0.254E+01    0.966E-01
DAV:   4    -0.259603984462E+03   -0.19074E-01   -0.24552E-01 17400   0.433E+00    0.553E-01
DAV:   5    -0.259604135920E+03   -0.15146E-03   -0.30364E-02 17824   0.186E+00    0.258E-01
DAV:   6    -0.259604766792E+03   -0.63087E-03   -0.68714E-03 17136   0.995E-01    0.188E-01
DAV:   7    -0.259604693111E+03    0.73680E-04   -0.20254E-03 15856   0.599E-01    0.838E-02
DAV:   8    -0.259604770230E+03   -0.77119E-04   -0.59489E-04 14048   0.257E-01    0.345E-02
DAV:   9    -0.259604764848E+03    0.53818E-05   -0.69958E-05  7952   0.142E-01    0.191E-02
DAV:  10    -0.259604753872E+03    0.10976E-04   -0.34788E-05  7416   0.104E-01    0.925E-03
DAV:  11    -0.259604751536E+03    0.23361E-05   -0.22835E-05  7392   0.913E-02
   1 F= -.25960475E+03 E0= -.25960475E+03  d E =-.348525E-48
```

Transport needs the bands' slopes within a few kT of each edge, which a uniform mesh smooths over where a valley is narrow. So the levels were found on an 8×6×6 mesh, and its spacing was then halved, up to three times, wherever a band bends sharply near an edge. That gave 188 distinct k-points, 148 of them on the uniform mesh. 12 valence and 9 conduction bands come within 1.2 eV of the edges, and BoltzTraP2 fitted each by a Fourier series that reaches 86 Å in real space. The density, the levels and the fit took 2476 s on 16 CPUs (Intel Xeon).

These are the levels in eV that VASP returned at the 160 k-points that come nearest to either edge, with the nearest first. V1 is the highest valence level and C1 the lowest conduction level.

| k | V3 | V2 | V1 | C1 | C2 | C3 |
| --- | --- | --- | --- | --- | --- | --- |
| (0, 0.5, 0) | 0.6934 | 0.7245 | 1.0383 | 3.9477 | 3.9966 | 4.2881 |
| (0, 0, 0.5) | 0.7065 | 0.7771 | 0.9055 | 3.8583 | 3.9303 | 4.0522 |
| (0, 0, 0.333) | 0.7070 | 0.7735 | 0.9009 | 3.8599 | 3.9291 | 4.0486 |
| (0, 0, 0.167) | 0.7040 | 0.7912 | 0.8827 | 3.8644 | 3.9264 | 4.0409 |
| (0.062, −0.083, −0.333) | 0.6855 | 0.8115 | 0.8693 | 3.8651 | 3.9661 | 4.0804 |
| (0.062, −0.083, −0.25) | 0.6899 | 0.8288 | 0.8486 | 3.8652 | 3.9654 | 4.0776 |
| (0, 0, 0) | 0.7027 | 0.8300 | 0.8531 | 3.8670 | 3.9256 | 4.0363 |
| (0, 0.083, 0.333) | 0.6953 | 0.8052 | 0.8857 | 3.8670 | 3.9304 | 4.0505 |
| (0, 0.083, 0.25) | 0.6989 | 0.8238 | 0.8691 | 3.8679 | 3.9294 | 4.0469 |
| (0.125, 0, −0.333) | 0.6882 | 0.7843 | 0.8543 | 3.8685 | 4.0174 | 4.1311 |
| (0, 0.5, 0.167) | 0.6773 | 0.7580 | 1.0216 | 3.9545 | 4.0056 | 4.2716 |
| (0.062, −0.083, −0.167) | 0.6910 | 0.8209 | 0.8555 | 3.8696 | 3.9636 | 4.0720 |
| (0, 0.083, 0.167) | 0.7006 | 0.8441 | 0.8519 | 3.8717 | 3.9280 | 4.0428 |
| (0.125, 0, −0.167) | 0.6905 | 0.7965 | 0.8228 | 3.8720 | 4.0135 | 4.1188 |
| (0, 0.333, −0.167) | 0.6824 | 0.7226 | 1.0167 | 3.9327 | 4.0061 | 4.1662 |
| (0, 0.333, 0) | 0.6694 | 0.7344 | 1.0157 | 3.9281 | 3.9969 | 4.1710 |
| (0.125, 0, 0.5) | 0.6920 | 0.7755 | 0.8792 | 3.8772 | 4.0109 | 4.1271 |
| (0.062, −0.083, −0.083) | 0.6877 | 0.7933 | 0.8816 | 3.8773 | 3.9614 | 4.0650 |
| (0, 0.083, 0.083) | 0.6991 | 0.8230 | 0.8737 | 3.8778 | 3.9265 | 4.0396 |
| (0, 0.083, 0) | 0.6967 | 0.7952 | 0.8962 | 3.8839 | 3.9248 | 4.0385 |
| (0.125, 0, 0) | 0.6890 | 0.7651 | 0.8524 | 3.8858 | 4.0043 | 4.1005 |
| (0.062, −0.083, 0) | 0.6820 | 0.7645 | 0.9056 | 3.8861 | 3.9595 | 4.0588 |
| (0, 0.083, −0.083) | 0.6966 | 0.7668 | 0.9132 | 3.8885 | 3.9238 | 4.0394 |
| (0.125, 0, 0.333) | 0.7113 | 0.7459 | 0.8943 | 3.8897 | 4.0010 | 4.1115 |
| (0.125, 0.5, 0) | 0.6917 | 0.7512 | 0.9990 | 4.0102 | 4.0520 | 4.2457 |
| (0.062, −0.083, 0.083) | 0.6747 | 0.7403 | 0.9233 | 3.8930 | 3.9582 | 4.0552 |
| (0.125, 0, 0.167) | 0.6994 | 0.7338 | 0.8878 | 3.8950 | 3.9981 | 4.0974 |
| (0.062, −0.167, −0.25) | 0.6820 | 0.8215 | 0.8821 | 3.8963 | 3.9850 | 4.0852 |
| (0.062, −0.167, −0.333) | 0.6756 | 0.8234 | 0.8810 | 3.8972 | 3.9851 | 4.0871 |
| (0.125, −0.333, 0.167) | 0.6689 | 0.7354 | 0.9916 | 3.9879 | 4.0757 | 4.1796 |
| (0.062, −0.167, −0.167) | 0.6829 | 0.7964 | 0.9044 | 3.8990 | 3.9849 | 4.0807 |
| (0.125, −0.333, 0) | 0.6870 | 0.7265 | 0.9909 | 3.9801 | 4.0777 | 4.1943 |
| (0, 0.333, −0.333) | 0.6868 | 0.7582 | 0.9897 | 3.9433 | 4.0240 | 4.1351 |
| (0, 0.167, 0.333) | 0.6875 | 0.8290 | 0.8881 | 3.9010 | 3.9379 | 4.0555 |
| (0, 0.167, 0.25) | 0.6900 | 0.8421 | 0.8805 | 3.9011 | 3.9369 | 4.0530 |
| (0.062, 0.167, 0.333) | 0.7051 | 0.8247 | 0.8836 | 3.9015 | 3.9494 | 4.0606 |
| (0.062, 0.167, 0.417) | 0.7138 | 0.8015 | 0.9001 | 3.9023 | 3.9523 | 4.0648 |
| (0.062, 0.167, 0.25) | 0.6920 | 0.8458 | 0.8680 | 3.9024 | 3.9479 | 4.0568 |
| (0.125, 0.167, 0.5) | 0.7271 | 0.7901 | 0.8871 | 3.9033 | 4.0168 | 4.1175 |
| (0, 0.25, 0) | 0.6594 | 0.7450 | 0.9868 | 3.9187 | 3.9816 | 4.0888 |
| (0.125, 0.167, −0.333) | 0.6935 | 0.7795 | 0.8984 | 3.9040 | 4.0250 | 4.1234 |
| (0.062, −0.167, −0.083) | 0.6792 | 0.7637 | 0.9303 | 3.9041 | 3.9860 | 4.0756 |
| (0, 0.5, 0.333) | 0.6663 | 0.7994 | 0.9863 | 3.9647 | 4.0291 | 4.2399 |
| (0.125, 0.5, −0.167) | 0.7159 | 0.7669 | 0.9861 | 4.0213 | 4.0603 | 4.2486 |
| (0, 0.167, 0.167) | 0.6891 | 0.8239 | 0.9008 | 3.9045 | 3.9363 | 4.0503 |
| (0, 0.167, 0.417) | 0.6866 | 0.8042 | 0.9063 | 3.9049 | 3.9393 | 4.0565 |
| (0.125, 0.167, 0.333) | 0.7409 | 0.8056 | 0.8642 | 3.9051 | 4.0068 | 4.1051 |
| (0.062, 0.167, 0.167) | 0.6855 | 0.8333 | 0.8820 | 3.9051 | 3.9473 | 4.0552 |
| (0.125, 0.5, 0.167) | 0.6767 | 0.7710 | 0.9847 | 4.0105 | 4.0603 | 4.2314 |
| (0.125, 0.167, −0.167) | 0.6726 | 0.7682 | 0.8978 | 3.9068 | 4.0177 | 4.1211 |
| (0.125, 0.167, 0.167) | 0.7043 | 0.8260 | 0.8456 | 3.9084 | 4.0036 | 4.0968 |
| (0.062, 0.167, 0.083) | 0.6802 | 0.8064 | 0.9043 | 3.9087 | 3.9469 | 4.0571 |
| (0, 0.333, 0.167) | 0.6536 | 0.7871 | 0.9816 | 3.9345 | 4.0022 | 4.1442 |
| (0.062, −0.167, 0) | 0.6750 | 0.7299 | 0.9517 | 3.9090 | 3.9887 | 4.0708 |
| (0, 0.167, 0.083) | 0.6851 | 0.7952 | 0.9258 | 3.9093 | 3.9369 | 4.0485 |
| (0.125, 0.167, 0) | 0.6730 | 0.7839 | 0.8802 | 3.9094 | 4.0067 | 4.1069 |
| (0, 0.167, 0.5) | 0.6896 | 0.7806 | 0.9240 | 3.9103 | 3.9415 | 4.0554 |
| (0.062, 0.167, 0) | 0.6743 | 0.7787 | 0.9225 | 3.9118 | 3.9472 | 4.0623 |
| (0.062, −0.167, 0.083) | 0.6714 | 0.7036 | 0.9652 | 3.9128 | 3.9922 | 4.0674 |
| (0, 0.167, 0) | 0.6820 | 0.7642 | 0.9462 | 3.9131 | 3.9396 | 4.0487 |
| (0, 0.167, −0.083) | 0.6835 | 0.7349 | 0.9590 | 3.9148 | 3.9440 | 4.0497 |
| (0, 0.167, −0.167) | 0.6872 | 0.7165 | 0.9637 | 3.9156 | 3.9485 | 4.0499 |
| (0, 0.167, −0.333) | 0.6864 | 0.7395 | 0.9525 | 3.9158 | 3.9496 | 4.0507 |
| (0, 0.25, 0.083) | 0.6626 | 0.7746 | 0.9695 | 3.9203 | 3.9777 | 4.0822 |
| (0, 0.25, 0.167) | 0.6693 | 0.8036 | 0.9463 | 3.9227 | 3.9756 | 4.0759 |
| (0.062, 0.25, 0) | 0.6561 | 0.7646 | 0.9673 | 3.9363 | 3.9734 | 4.0864 |
| (0, 0.5, 0.5) | 0.6638 | 0.8173 | 0.9669 | 3.9685 | 4.0435 | 4.2235 |
| (0.125, 0.333, −0.167) | 0.7057 | 0.7686 | 0.9664 | 3.9802 | 4.0537 | 4.1578 |
| (0, 0.25, 0.25) | 0.6753 | 0.8257 | 0.9234 | 3.9254 | 3.9754 | 4.0721 |
| (0.125, 0.333, 0) | 0.6707 | 0.7707 | 0.9650 | 3.9766 | 4.0362 | 4.1603 |
| (0.125, −0.167, −0.167) | 0.6661 | 0.7708 | 0.8959 | 3.9259 | 4.0473 | 4.1197 |
| (0.125, −0.167, −0.333) | 0.6581 | 0.8122 | 0.8686 | 3.9263 | 4.0423 | 4.1343 |
| (0.125, −0.333, 0.333) | 0.6660 | 0.7674 | 0.9640 | 4.0030 | 4.0876 | 4.1643 |
| (0, 0.25, 0.333) | 0.6813 | 0.8294 | 0.9140 | 3.9281 | 3.9779 | 4.0699 |
| (0, 0.25, 0.417) | 0.6907 | 0.8114 | 0.9236 | 3.9306 | 3.9836 | 4.0679 |
| (0.125, −0.333, −0.167) | 0.6824 | 0.7639 | 0.9597 | 3.9860 | 4.0913 | 4.1908 |
| (0.125, 0.5, −0.333) | 0.7154 | 0.7995 | 0.9590 | 4.0304 | 4.0804 | 4.2330 |
| (0.125, −0.167, 0.167) | 0.6742 | 0.7026 | 0.9579 | 3.9447 | 4.0409 | 4.1046 |
| (0.125, −0.167, 0) | 0.6697 | 0.7088 | 0.9411 | 3.9352 | 4.0482 | 4.1044 |
| (0, 0.333, 0.5) | 0.6869 | 0.7998 | 0.9550 | 3.9479 | 4.0323 | 4.1119 |
| (0.125, 0.5, 0.333) | 0.6978 | 0.8025 | 0.9542 | 4.0195 | 4.0835 | 4.2159 |
| (0.062, 0.25, 0.083) | 0.6613 | 0.7889 | 0.9518 | 3.9368 | 3.9706 | 4.0778 |
| (0.062, 0.25, 0.167) | 0.6710 | 0.8150 | 0.9308 | 3.9381 | 3.9693 | 4.0702 |
| (0.125, −0.167, 0.5) | 0.6531 | 0.7836 | 0.9034 | 3.9384 | 4.0342 | 4.1324 |
| (0.062, 0.25, 0.25) | 0.6861 | 0.8351 | 0.9101 | 3.9398 | 3.9691 | 4.0664 |
| (0.062, 0.25, 0.333) | 0.7059 | 0.8353 | 0.9037 | 3.9417 | 3.9706 | 4.0663 |
| (0.125, 0.333, −0.333) | 0.7353 | 0.7866 | 0.9478 | 3.9830 | 4.0741 | 4.1332 |
| (0.062, 0.25, 0.417) | 0.7223 | 0.8143 | 0.9151 | 3.9429 | 3.9759 | 4.0675 |
| (0, 0.333, 0.333) | 0.6680 | 0.8217 | 0.9444 | 3.9437 | 4.0187 | 4.1185 |
| (0.125, −0.167, 0.333) | 0.6654 | 0.7394 | 0.9405 | 3.9483 | 4.0314 | 4.1179 |
| (0.125, 0.5, 0.5) | 0.7151 | 0.8148 | 0.9412 | 4.0285 | 4.0962 | 4.2134 |
| (0.125, 0.333, 0.167) | 0.6929 | 0.7990 | 0.9386 | 3.9745 | 4.0411 | 4.1362 |
| (0.25, 0, 0.5) | 0.6513 | 0.7603 | 0.8164 | 3.9564 | 4.0959 | 4.2902 |
| (0.25, 0, 0.333) | 0.6500 | 0.7528 | 0.8422 | 3.9585 | 4.0864 | 4.2760 |
| (0.125, −0.333, 0.5) | 0.6723 | 0.7993 | 0.9313 | 4.0089 | 4.1043 | 4.1591 |
| (0.375, 0, 0.333) | 0.6083 | 0.6834 | 0.8172 | 3.9592 | 4.2763 | 4.3730 |
| (0.25, 0, −0.333) | 0.6500 | 0.7545 | 0.7968 | 3.9615 | 4.0894 | 4.2918 |
| (0.125, −0.333, −0.333) | 0.6764 | 0.8011 | 0.9266 | 3.9999 | 4.1058 | 4.1699 |
| (0.375, 0, 0.5) | 0.6184 | 0.6663 | 0.7998 | 3.9641 | 4.2823 | 4.3829 |
| (0.5, 0, 0.5) | 0.5759 | 0.6194 | 0.7999 | 3.9650 | 4.3617 | 4.4444 |
| (0.25, 0, 0.167) | 0.6493 | 0.7372 | 0.8500 | 3.9663 | 4.0709 | 4.2628 |
| (0.375, 0, 0.167) | 0.5966 | 0.6917 | 0.8291 | 3.9678 | 4.2640 | 4.3693 |
| (0.125, 0.333, 0.5) | 0.7565 | 0.8058 | 0.9213 | 3.9821 | 4.0728 | 4.1172 |
| (0.5, 0, 0.333) | 0.5823 | 0.6212 | 0.8028 | 3.9704 | 4.3618 | 4.4411 |
| (0.25, 0, −0.167) | 0.6604 | 0.7370 | 0.7970 | 3.9709 | 4.0700 | 4.2788 |
| (0.25, 0, 0) | 0.6686 | 0.7194 | 0.8279 | 3.9742 | 4.0618 | 4.2645 |
| (0.125, 0.333, 0.333) | 0.7386 | 0.8247 | 0.9089 | 3.9775 | 4.0589 | 4.1163 |
| (0.5, 0.5, 0.5) | 0.5482 | 0.6093 | 0.9124 | 4.1972 | 4.3928 | 4.5121 |
| (0.375, 0, −0.333) | 0.6273 | 0.6561 | 0.7869 | 3.9784 | 4.2735 | 4.3913 |
| (0.5, 0, 0.167) | 0.5831 | 0.6253 | 0.8166 | 3.9819 | 4.3621 | 4.4312 |
| (0.375, −0.167, 0.333) | 0.6146 | 0.7040 | 0.8054 | 3.9820 | 4.3145 | 4.3969 |
| (0.375, 0, 0) | 0.6069 | 0.6776 | 0.8217 | 3.9826 | 4.2578 | 4.3739 |
| (0.5, 0.5, 0.333) | 0.5586 | 0.6288 | 0.9075 | 4.1852 | 4.3873 | 4.5117 |
| (0.25, −0.333, 0) | 0.6835 | 0.7373 | 0.9071 | 4.0780 | 4.1477 | 4.3016 |
| (0.25, 0.167, −0.333) | 0.6622 | 0.7504 | 0.8351 | 3.9834 | 4.1133 | 4.2824 |
| (0.25, 0.167, −0.167) | 0.6654 | 0.7449 | 0.8175 | 3.9841 | 4.0990 | 4.2691 |
| (0.25, 0.167, 0.5) | 0.6672 | 0.7577 | 0.8463 | 3.9858 | 4.1088 | 4.2766 |
| (0.25, −0.333, 0.167) | 0.6601 | 0.7436 | 0.9035 | 4.0673 | 4.1505 | 4.2860 |
| (0.5, 0, 0) | 0.5855 | 0.6216 | 0.8275 | 3.9876 | 4.3619 | 4.4246 |
| (0.375, 0, −0.167) | 0.6337 | 0.6529 | 0.7966 | 3.9880 | 4.2607 | 4.3859 |
| (0.25, 0.167, 0) | 0.6820 | 0.7448 | 0.8105 | 3.9886 | 4.0813 | 4.2499 |
| (0.375, −0.167, 0.167) | 0.6106 | 0.7000 | 0.8278 | 3.9887 | 4.2971 | 4.3957 |
| (0.5, 0.5, 0.167) | 0.5755 | 0.6417 | 0.9014 | 4.1611 | 4.3775 | 4.5141 |
| (0.5, 0.5, 0) | 0.5776 | 0.6437 | 0.9006 | 4.1495 | 4.3730 | 4.5159 |
| (0.25, 0.167, 0.333) | 0.6796 | 0.7522 | 0.8455 | 3.9904 | 4.0907 | 4.2565 |
| (0.25, −0.167, 0.333) | 0.6576 | 0.7404 | 0.8693 | 3.9913 | 4.1206 | 4.2898 |
| (0.25, 0.167, 0.167) | 0.6883 | 0.7432 | 0.8293 | 3.9927 | 4.0774 | 4.2433 |
| (0.375, −0.167, 0.5) | 0.6219 | 0.6863 | 0.7978 | 3.9931 | 4.3290 | 4.4074 |
| (0.25, 0.5, 0) | 0.6790 | 0.7864 | 0.8968 | 4.0939 | 4.1746 | 4.2980 |
| (0.25, 0.5, −0.167) | 0.7235 | 0.7830 | 0.8963 | 4.1021 | 4.1966 | 4.3117 |
| (0.25, −0.167, 0.167) | 0.6551 | 0.7275 | 0.8922 | 3.9958 | 4.1076 | 4.2847 |
| (0.375, 0.5, 0.5) | 0.6142 | 0.7168 | 0.8941 | 4.1634 | 4.3202 | 4.4301 |
| (0.375, 0.5, −0.333) | 0.6266 | 0.7218 | 0.8938 | 4.1617 | 4.3364 | 4.4306 |
| (0.375, 0.333, 0.5) | 0.6068 | 0.6755 | 0.8927 | 4.1512 | 4.2314 | 4.4008 |
| (0.25, −0.167, 0.5) | 0.6564 | 0.7574 | 0.8364 | 3.9980 | 4.1288 | 4.2966 |
| (0.375, 0.333, 0.333) | 0.6036 | 0.6743 | 0.8916 | 4.1387 | 4.2272 | 4.3817 |
| (0.5, 0.333, 0.333) | 0.5414 | 0.6000 | 0.8905 | 4.1290 | 4.3960 | 4.4571 |
| (0.25, −0.333, −0.167) | 0.7113 | 0.7414 | 0.8899 | 4.0992 | 4.1540 | 4.3041 |
| (0.25, 0.5, −0.333) | 0.7417 | 0.7849 | 0.8896 | 4.1091 | 4.2185 | 4.3027 |
| (0.5, 0.333, 0.167) | 0.5687 | 0.6148 | 0.8882 | 4.1203 | 4.3782 | 4.4547 |
| (0.375, 0.5, −0.167) | 0.6344 | 0.7194 | 0.8870 | 4.1432 | 4.3276 | 4.4307 |
| (0.25, 0.5, 0.167) | 0.6639 | 0.7939 | 0.8864 | 4.0923 | 4.1694 | 4.2855 |
| (0.25, −0.167, 0) | 0.6644 | 0.7151 | 0.8845 | 4.0114 | 4.0976 | 4.2862 |
| (0.5, 0.333, 0.5) | 0.5491 | 0.5944 | 0.8838 | 4.1253 | 4.4048 | 4.4639 |
| (0.375, 0.5, 0.333) | 0.6010 | 0.7185 | 0.8834 | 4.1469 | 4.2975 | 4.4285 |
| (0.375, −0.167, 0) | 0.6185 | 0.6781 | 0.8394 | 4.0071 | 4.2949 | 4.4017 |
| (0.375, 0.333, −0.333) | 0.6096 | 0.6833 | 0.8824 | 4.1453 | 4.2339 | 4.4158 |
| (0.25, −0.333, 0.333) | 0.6733 | 0.7528 | 0.8818 | 4.0725 | 4.1656 | 4.2807 |
| (0.375, 0.333, 0.167) | 0.6092 | 0.6741 | 0.8818 | 4.1206 | 4.2254 | 4.3769 |
| (0.5, 0.167, −0.333) | 0.5722 | 0.6228 | 0.8149 | 4.0105 | 4.3680 | 4.4466 |
| (0.25, 0.5, 0.5) | 0.7341 | 0.7923 | 0.8789 | 4.1073 | 4.2216 | 4.2813 |
| (0.375, 0.5, 0) | 0.6167 | 0.7189 | 0.8788 | 4.1267 | 4.3043 | 4.4306 |
| (0.5, 0.333, 0) | 0.5916 | 0.6038 | 0.8787 | 4.1072 | 4.3705 | 4.4595 |
| (0.375, −0.167, −0.333) | 0.6287 | 0.6650 | 0.8075 | 4.0118 | 4.3255 | 4.4144 |
| (0.5, 0.167, 0.5) | 0.5615 | 0.5985 | 0.8269 | 4.0127 | 4.3786 | 4.4466 |
| (0.25, −0.167, −0.333) | 0.6555 | 0.7620 | 0.8228 | 4.0139 | 4.1170 | 4.2957 |
| (0.375, 0.5, 0.167) | 0.5985 | 0.7208 | 0.8746 | 4.1280 | 4.2904 | 4.4291 |
| (0.375, 0.333, 0) | 0.6109 | 0.6721 | 0.8743 | 4.1140 | 4.2282 | 4.3927 |
| (0.25, 0.5, 0.333) | 0.7001 | 0.8012 | 0.8739 | 4.0990 | 4.1914 | 4.2812 |
| (0.375, 0.333, −0.167) | 0.6154 | 0.6766 | 0.8739 | 4.1265 | 4.2329 | 4.4122 |

BoltzTraP2 returned 1.0383 eV for the valence band's top and 3.8522 eV for the conduction band's bottom. Their difference is a gap of 2.814 eV, against 2.817 eV in the run that relaxed the cell, which had rVV10 and other settings. A semilocal gap is too narrow, and a hybrid functional widens it by mixing in exact exchange. In separate runs in our DFT code, the dielectric-dependent hybrid of r²SCAN made this state's gap 1.957 eV wider than r²SCAN did, so for transport the two sides were moved that much further apart. That matters only for carriers that heat excites across it, and leaves the masses as they are.

A series can swing between its points, so 40 further k-points beside the edges were calculated and kept out of the fit:

| k | V1 calculated | V1 fitted | C1 calculated | C1 fitted |
| --- | --- | --- | --- | --- |
| (0.004, −0.012, −0.007) | 0.8548 | 0.8543 | 3.8674 | 3.8673 |
| (−0.02, −0.009, 0.019) | 0.8529 | 0.8551 | 3.8665 | 3.8666 |
| (−0.012, 0.032, −0.047) | 0.8793 | 0.8743 | 3.8718 | 3.8719 |
| (−0.051, 0.059, 0.038) | 0.8796 | 0.8800 | 3.8740 | 3.8739 |
| (0.004, −0.012, 0.159) | 0.8881 | 0.8891 | 3.8669 | 3.8671 |
| (−0.02, −0.009, 0.185) | 0.8829 | 0.8837 | 3.8613 | 3.8617 |
| (−0.012, 0.032, 0.12) | 0.8560 | 0.8555 | 3.8642 | 3.8637 |
| (−0.051, 0.059, 0.205) | 0.8478 | 0.8485 | 3.8602 | 3.8602 |
| (0.004, −0.012, 0.326) | 0.9043 | 0.9047 | 3.8623 | 3.8623 |
| (−0.02, −0.009, 0.352) | 0.8999 | 0.8993 | 3.8575 | 3.8579 |
| (−0.012, 0.032, 0.286) | 0.8853 | 0.8851 | 3.8576 | 3.8571 |
| (−0.051, 0.059, 0.371) | 0.8827 | 0.8840 | 3.8592 | 3.8606 |
| (0.004, −0.012, 0.493) | 0.9058 | 0.9058 | 3.8587 | 3.8588 |
| (−0.02, −0.009, −0.481) | 0.9050 | 0.9049 | 3.8585 | 3.8587 |
| (−0.012, 0.032, 0.453) | 0.9028 | 0.9032 | 3.8592 | 3.8604 |
| (−0.051, 0.059, −0.462) | 0.9092 | 0.9107 | 3.8706 | 3.8749 |
| (0.004, 0.322, −0.007) | 1.0127 | 1.0128 | 3.9266 | 3.9270 |
| (−0.02, 0.325, 0.019) | 1.0118 | 1.0115 | 3.9271 | 3.9256 |
| (−0.012, 0.365, −0.047) | 1.0270 | 1.0267 | 3.9331 | 3.9332 |
| (−0.051, 0.392, 0.038) | 1.0216 | 1.0212 | 3.9467 | 3.9463 |
| (0.004, 0.322, −0.174) | 1.0135 | 1.0135 | 3.9314 | 3.9322 |
| (−0.02, 0.325, −0.148) | 1.0178 | 1.0172 | 3.9304 | 3.9312 |
| (−0.012, 0.365, −0.214) | 1.0154 | 1.0155 | 3.9419 | 3.9411 |
| (−0.051, 0.392, −0.129) | 1.0245 | 1.0241 | 3.9498 | 3.9504 |
| (0.004, 0.488, −0.007) | 1.0381 | 1.0382 | 3.9473 | 3.9476 |
| (−0.02, 0.491, 0.019) | 1.0370 | 1.0371 | 3.9492 | 3.9494 |
| (−0.012, −0.468, −0.047) | 1.0344 | 1.0346 | 3.9476 | 3.9481 |
| (−0.051, −0.441, 0.038) | 1.0278 | 1.0294 | 3.9563 | 3.9572 |
| (0.004, 0.488, 0.159) | 1.0215 | 1.0215 | 3.9537 | 3.9540 |
| (−0.02, 0.491, 0.185) | 1.0163 | 1.0162 | 3.9580 | 3.9574 |
| (−0.012, −0.468, 0.12) | 1.0306 | 1.0308 | 3.9514 | 3.9505 |
| (−0.051, −0.441, 0.205) | 1.0118 | 1.0131 | 3.9668 | 3.9658 |
| (0.129, −0.012, −0.341) | 0.8519 | 0.8525 | 3.8718 | 3.8722 |
| (0.105, −0.009, −0.315) | 0.8588 | 0.8569 | 3.8607 | 3.8599 |
| (0.113, 0.032, −0.38) | 0.8725 | 0.8737 | 3.8641 | 3.8642 |
| (0.074, 0.059, −0.295) | 0.8909 | 0.8894 | 3.8612 | 3.8618 |
| (0.129, 0.488, −0.007) | 0.9958 | 0.9957 | 4.0133 | 4.0130 |
| (0.105, 0.491, 0.019) | 1.0094 | 1.0103 | 3.9924 | 3.9937 |
| (0.113, −0.468, −0.047) | 1.0053 | 1.0054 | 3.9998 | 4.0010 |
| (0.074, −0.441, 0.038) | 1.0248 | 1.0249 | 3.9657 | 3.9669 |

Over all the bands, weighted by how near each level is to its edge, the root mean square miss is 1.6 meV. The series overshoots the calculated edges by 6 meV at most.

### Valleys and band edges

A valley is a minimum of a band's distance from the gap. Minima with a barrier of under 15 meV between them count as one valley, which is placed at a point of symmetry if it holds one, and its depth is that of its lowest point. These lie within 0.3 eV of their edge. Copies are those that symmetry makes, less any that are joined in that way, and more copies or bands hold more carriers at the same energy.

| Carriers | k | Depth (eV) | Copies | Bands |
| --- | --- | --- | --- | --- |
| holes | (0, 0.5, 0) | 0.000 | 1 | 1 |
| holes | (0.5, 0.5, 0.5) | 0.126 | 1 | 1 |
| holes | (0.028, 0.133, 0.208) | 0.190 | 2 | 1 |
| holes | (0.167, 0.35, 0.479) | 0.271 | 2 | 1 |
| electrons | (0, 0, 0.5) | 0.000 | 1 | 1 |
| electrons | (0, 0, 0) | 0.071 | 1 | 1 |
| electrons | (0, 0, 0) | 0.184 | 1 | 1 |

The highest valence band is 0.25 eV wide among the calculated points, and the lowest conduction band 0.34 eV.

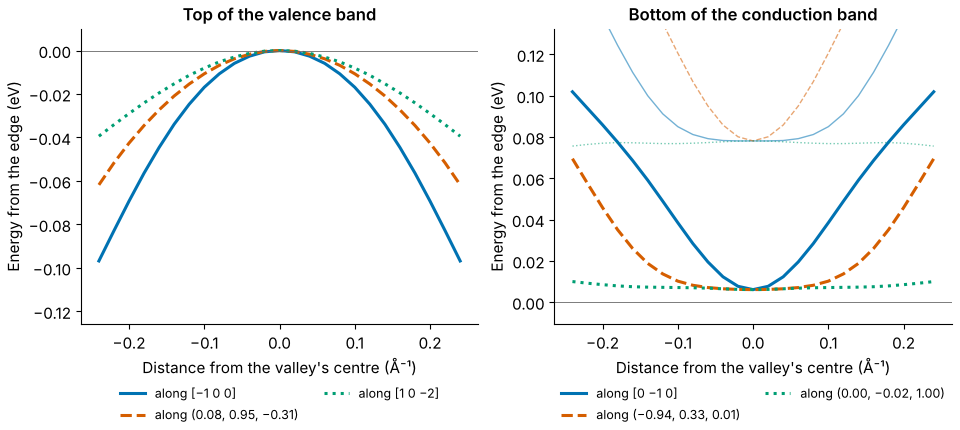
The interpolated bands of CaTi2V4O15 (S68) near each edge, in r²SCAN, along the three principal axes of that side's conductivity. Thick lines are the band at the edge, and thin ones any of the next three that come into view. The two panels have their own scales.

The band at the holes' edge, in eV from that edge, through k = (0, 0.5, 0):

| Distance (Å⁻¹) | Along [−1 0 0] | Along (0.08, 0.95, −0.31) | Along [1 0 −2] |
| --- | --- | --- | --- |
| −0.24 | −0.0968 | −0.0618 | −0.0394 |
| −0.22 | −0.0829 | −0.0517 | −0.0341 |
| −0.20 | −0.0693 | −0.0426 | −0.0290 |
| −0.18 | −0.0564 | −0.0345 | −0.0241 |
| −0.16 | −0.0446 | −0.0273 | −0.0195 |
| −0.14 | −0.0339 | −0.0209 | −0.0153 |
| −0.12 | −0.0247 | −0.0154 | −0.0114 |
| −0.10 | −0.0169 | −0.0107 | −0.0081 |
| −0.08 | −0.0107 | −0.0068 | −0.0052 |
| −0.06 | −0.0059 | −0.0038 | −0.0030 |
| −0.04 | −0.0026 | −0.0017 | −0.0013 |
| −0.02 | −0.0006 | −0.0004 | −0.0003 |
| 0.00 | 0.0000 | 0.0000 | 0.0000 |
| 0.02 | −0.0006 | −0.0004 | −0.0003 |
| 0.04 | −0.0026 | −0.0017 | −0.0013 |
| 0.06 | −0.0059 | −0.0038 | −0.0030 |
| 0.08 | −0.0107 | −0.0068 | −0.0052 |
| 0.10 | −0.0169 | −0.0107 | −0.0081 |
| 0.12 | −0.0247 | −0.0154 | −0.0114 |
| 0.14 | −0.0339 | −0.0209 | −0.0153 |
| 0.16 | −0.0446 | −0.0273 | −0.0195 |
| 0.18 | −0.0564 | −0.0345 | −0.0241 |
| 0.20 | −0.0693 | −0.0426 | −0.0290 |
| 0.22 | −0.0829 | −0.0517 | −0.0341 |
| 0.24 | −0.0968 | −0.0618 | −0.0394 |

Its rise is its mean move away from the gap at ±0.04 Å⁻¹, and a parabola has m/mₑ = 3.81 eV Å² × k² over that rise. These masses are the fitted series' at this one point, and the next section's average over all the warm carriers. A rise that is smaller than the fit's miss of 1.6 meV gives only a rough one.

| Along | Rise (meV) | Mass (mₑ) |
| --- | --- | --- |
| [−1 0 0] | 2.60 | 2.3 |
| (0.08, 0.95, −0.31) | 1.70 | 3.6 |
| [1 0 −2] | 1.30 | 4.7 |

The band at the electrons' edge, in eV from that edge, through k = (0, 0, 0.5):

| Distance (Å⁻¹) | Along [0 −1 0] | Along (−0.94, 0.33, 0.01) | Along (0.00, −0.02, 1.00) |
| --- | --- | --- | --- |
| −0.24 | 0.1019 | 0.0695 | 0.0100 |
| −0.22 | 0.0939 | 0.0575 | 0.0092 |
| −0.20 | 0.0859 | 0.0458 | 0.0085 |
| −0.18 | 0.0775 | 0.0351 | 0.0079 |
| −0.16 | 0.0686 | 0.0260 | 0.0075 |
| −0.14 | 0.0591 | 0.0188 | 0.0073 |
| −0.12 | 0.0489 | 0.0137 | 0.0072 |
| −0.10 | 0.0385 | 0.0102 | 0.0071 |
| −0.08 | 0.0284 | 0.0082 | 0.0070 |
| −0.06 | 0.0195 | 0.0071 | 0.0068 |
| −0.04 | 0.0123 | 0.0065 | 0.0065 |
| −0.02 | 0.0077 | 0.0062 | 0.0062 |
| 0.00 | 0.0061 | 0.0061 | 0.0061 |
| 0.02 | 0.0077 | 0.0062 | 0.0062 |
| 0.04 | 0.0123 | 0.0065 | 0.0065 |
| 0.06 | 0.0195 | 0.0071 | 0.0068 |
| 0.08 | 0.0284 | 0.0082 | 0.0070 |
| 0.10 | 0.0385 | 0.0102 | 0.0071 |
| 0.12 | 0.0489 | 0.0137 | 0.0072 |
| 0.14 | 0.0591 | 0.0188 | 0.0073 |
| 0.16 | 0.0686 | 0.0260 | 0.0075 |
| 0.18 | 0.0775 | 0.0351 | 0.0079 |
| 0.20 | 0.0859 | 0.0458 | 0.0085 |
| 0.22 | 0.0939 | 0.0575 | 0.0092 |
| 0.24 | 0.1019 | 0.0695 | 0.0100 |

Its rises and masses are found in the same way. A rise that is smaller than the fit's miss gives only a rough mass.

| Along | Rise (meV) | Mass (mₑ) |
| --- | --- | --- |
| [0 −1 0] | 6.20 | 0.98 |
| (−0.94, 0.33, 0.01) | 0.40 | 15 |
| (0.00, −0.02, 1.00) | 0.40 | 15 |

### Effective masses

The mass that counts for conduction averages over every valley and band that the carriers occupy. With one time τ between collisions, σ = ne²τ/m, so the calculated σ/τ and n give the tensor 1/m without any knowledge of τ.

For holes at 300 K, BoltzTraP2 returned these densities and conductivities, with σ/τ in 10¹⁶ S/(m s):

| Fermi level into the band (eV) | Holes per cm³ | xx | xy | xz | yy | yz | zz |
| --- | --- | --- | --- | --- | --- | --- | --- |
| −0.250 | 1.15×10¹⁶ | 0.0128 | −0.0002 | 0.0006 | 0.0078 | −0.0012 | 0.0047 |
| −0.230 | 2.48×10¹⁶ | 0.0277 | −0.0004 | 0.0013 | 0.0170 | −0.0026 | 0.0102 |
| −0.210 | 5.38×10¹⁶ | 0.0600 | −0.0008 | 0.0029 | 0.0369 | −0.0056 | 0.0220 |
| −0.190 | 1.17×10¹⁷ | 0.1301 | −0.0017 | 0.0062 | 0.0799 | −0.0121 | 0.0477 |
| −0.170 | 2.53×10¹⁷ | 0.2820 | −0.0037 | 0.0135 | 0.1731 | −0.0262 | 0.1033 |
| −0.150 | 5.48×10¹⁷ | 0.6109 | −0.0080 | 0.0292 | 0.3751 | −0.0568 | 0.2238 |
| −0.130 | 1.19×10¹⁸ | 1.3225 | −0.0173 | 0.0632 | 0.8121 | −0.1229 | 0.4844 |
| −0.110 | 2.57×10¹⁸ | 2.8590 | −0.0377 | 0.1367 | 1.7558 | −0.2656 | 1.0464 |
| −0.090 | 5.53×10¹⁸ | 6.1617 | −0.0821 | 0.2946 | 3.7852 | −0.5719 | 2.2513 |
| −0.070 | 1.19×10¹⁹ | 13.1936 | −0.1800 | 0.6311 | 8.1095 | −1.2221 | 4.8028 |
| −0.050 | 2.51×10¹⁹ | 27.8775 | −0.3986 | 1.3348 | 17.1549 | −2.5710 | 10.0704 |
| −0.030 | 5.19×10¹⁹ | 57.4060 | −0.8931 | 2.7543 | 35.4081 | −5.2485 | 20.4181 |

Between those rows, the 1.0×10¹⁷ holes per cm³ of a net doping of 10¹⁷ have this σ/τ, in the same unit:

```
    0.111489    -0.001455     0.005329
   -0.001455     0.068456    -0.010367
    0.005329    -0.010367     0.040864
```

Dividing by ne²/mₑ = 0.2818, also in that unit, gives 1/m in 1/mₑ:

```
    0.39564    -0.00516     0.01891
   -0.00516     0.24293    -0.03679
    0.01891    -0.03679     0.14501
```

Its principal masses are 2.5 along [1 0 0], 3.9 along (0.08, 0.95, −0.31) and 7.6 along [−1 0 2]. The conductivity mass of grains side by side is their harmonic mean, 3.83 mₑ. The Fermi level lies 0.194 eV from the edge, inside the gap, where one parabolic band of free electrons would hold 1.38×10¹⁶ per cm³. The density-of-states mass is therefore (1.00×10¹⁷/1.38×10¹⁶)^(2/3) = 3.74 mₑ.

With four different tenths of the k-points left out of the fit, though never the two at the edges, the conductivity mass is 3.815, 3.827, 3.811 and 3.817. Its largest change, 0.017 mₑ, is taken as the error from the sampling.

For electrons at 300 K, BoltzTraP2 returned these densities and conductivities, with σ/τ in 10¹⁶ S/(m s):

| Fermi level into the band (eV) | Electrons per cm³ | xx | xy | xz | yy | yz | zz |
| --- | --- | --- | --- | --- | --- | --- | --- |
| −0.260 | 1.28×10¹⁶ | 0.0140 | 0.0015 | 0.0000 | 0.0178 | 0.0004 | 0.0006 |
| −0.240 | 2.77×10¹⁶ | 0.0304 | 0.0033 | 0.0001 | 0.0387 | 0.0009 | 0.0013 |
| −0.220 | 6.00×10¹⁶ | 0.0658 | 0.0073 | 0.0002 | 0.0838 | 0.0020 | 0.0028 |
| −0.200 | 1.30×10¹⁷ | 0.1426 | 0.0157 | 0.0004 | 0.1816 | 0.0043 | 0.0061 |
| −0.180 | 2.82×10¹⁷ | 0.3091 | 0.0341 | 0.0009 | 0.3936 | 0.0093 | 0.0131 |
| −0.160 | 6.10×10¹⁷ | 0.6698 | 0.0738 | 0.0020 | 0.8526 | 0.0202 | 0.0284 |
| −0.140 | 1.32×10¹⁸ | 1.4508 | 0.1598 | 0.0043 | 1.8458 | 0.0438 | 0.0616 |
| −0.120 | 2.86×10¹⁸ | 3.1395 | 0.3454 | 0.0093 | 3.9904 | 0.0945 | 0.1330 |
| −0.100 | 6.17×10¹⁸ | 6.7804 | 0.7444 | 0.0201 | 8.5999 | 0.2029 | 0.2861 |
| −0.080 | 1.33×10¹⁹ | 14.5830 | 1.5940 | 0.0439 | 18.4129 | 0.4314 | 0.6105 |
| −0.060 | 2.83×10¹⁹ | 31.0936 | 3.3678 | 0.0963 | 38.8863 | 0.8978 | 1.2799 |
| −0.040 | 5.91×10¹⁹ | 65.1610 | 6.9263 | 0.2126 | 79.9049 | 1.7911 | 2.5926 |

Between those rows, the 1.0×10¹⁷ electrons per cm³ of a net doping of 10¹⁷ have this σ/τ, in the same unit:

```
    0.109746     0.012094     0.000322
    0.012094     0.139735     0.003317
    0.000322     0.003317     0.004663
```

Dividing by ne²/mₑ = 0.2818, also in that unit, gives 1/m in 1/mₑ:

```
    0.38946     0.04292     0.00114
    0.04292     0.49588     0.01177
    0.00114     0.01177     0.01655
```

Its principal masses are 2.0 along [0 1 0], 2.7 along (0.94, −0.33, −0.01) and over 30 along (0.00, −0.02, 1.00). The conductivity mass of grains side by side is their harmonic mean, 3.33 mₑ. The Fermi level lies 0.207 eV from the edge, inside the gap, where one parabolic band of free electrons would hold 8.43×10¹⁵ per cm³. The density-of-states mass is therefore (1.00×10¹⁷/8.43×10¹⁵)^(2/3) = 5.20 mₑ.

With four different tenths of the k-points left out of the fit, though never the two at the edges, the conductivity mass is 3.336, 3.360, 3.414 and 3.350. Its largest change, 0.088 mₑ, is taken as the error from the sampling. BoltzTraP2's four fits and sums, for both carriers, took 26 s on 4 CPUs (AMD EPYC).

Hotter carriers reach further from the edge, where a band is no longer a parabola and other valleys begin:

| Carriers | T (K) | Lightest | Middle | Heaviest | Conductivity mass | Density-of-states mass |
| --- | --- | --- | --- | --- | --- | --- |
| holes | 300 | 2.52 | 3.93 | 7.59 | 3.83 | 3.74 |
| holes | 600 | 3.77 | 5.61 | 14.9 | 5.87 | 4.35 |
| holes | 900 | 5.41 | 8.23 | 24.0 | 8.62 | 4.83 |
| electrons | 300 | 1.96 | 2.67 | over 30 | 3.33 | 5.20 |
| electrons | 600 | 2.69 | 3.65 | over 30 | 4.58 | 5.59 |
| electrons | 900 | 3.14 | 4.98 | over 30 | 5.69 | 5.73 |

### The undoped crystal

A band holds carriers as N = 2(m kT/2πħ²)^(3/2) levels at its edge would, with m the density-of-states mass above. Heat then excites nᵢ = √(N_c N_v) exp(−E_g/2kT) of each kind. The gap is 2.814 + 1.957 = 4.771 eV, with the correction from the dielectric-dependent hybrid of r²SCAN, and is kept at its value for atoms at rest. Hybrids differ in how much exact exchange they mix in, and so in the gap. In the calculation of this polymorph's optics, HSE06 widens it by 3.922 − 2.817 = 1.105 eV. That would multiply nᵢ at 300 K by exp((1.957 − 1.105) eV/2kT), which is about 1.4×10⁷, and shows how uncertain nᵢ is.

| T (K) | N_c (per cm³) | N_v (per cm³) | E_g/2kT | nᵢ (per cm³) | Fermi level above the valence top (eV) |
| --- | --- | --- | --- | --- | --- |
| 300 | 2.98×10²⁰ | 1.82×10²⁰ | 92.27 | 1.96×10⁻²⁰ | 2.379 |
| 600 | 9.38×10²⁰ | 6.43×10²⁰ | 46.14 | 7.13 | 2.376 |
| 900 | 1.79×10²¹ | 1.38×10²¹ | 30.76 | 6.90×10⁷ | 2.375 |

### Limits

A mass's error bar is its largest change when a tenth of the k-points is left out of the fit. That covers the sampling alone, and not the functional or the model. No Boltzmann mobility is given for holes. The holes' conductivity mass is over 3 electron masses, so they would go only about an atomic spacing between collisions, and band transport doesn't describe them. No Boltzmann mobility is given for electrons. The electrons' conductivity mass is over 3 electron masses, so they would go only about an atomic spacing between collisions, and band transport doesn't describe them. Whether the crystal can be doped is a question for its defects.

## Thermoelectric transport in CaTi2V4O15 (S68)

The bands are VASP's, in r²SCAN, with a Hubbard U where the polymorph has one.

The values are those of state S68, which stands for the polymorph. The bands, and any rates of scattering, are those of the calculation of the carriers.

### From the bands alone

The Seebeck coefficient S is the mean entropy that a carrier takes with it, over its charge. It depends on how the time between collisions changes with energy, and not on its size, so with few carriers, all of one kind, the bands nearly settle it. Rigid bands are filled to each doping. Two simple models show how much it hangs on the scattering: one time for all carriers, and a rate in proportion to the density of states, as sound waves give. σ/τ is the conductivity for each second of that one time. A mean S is tr(σS)/tr σ, in which each direction counts by its conductivity, so off-diagonal terms can put it outside the three entries shown. The second model's rate can turn the sign of S, which is that model's doing and no prediction. Where heat excites about as many carriers as the doping gives, electrons and holes cancel in S, which then hangs on the gap and on the ratio of their times.

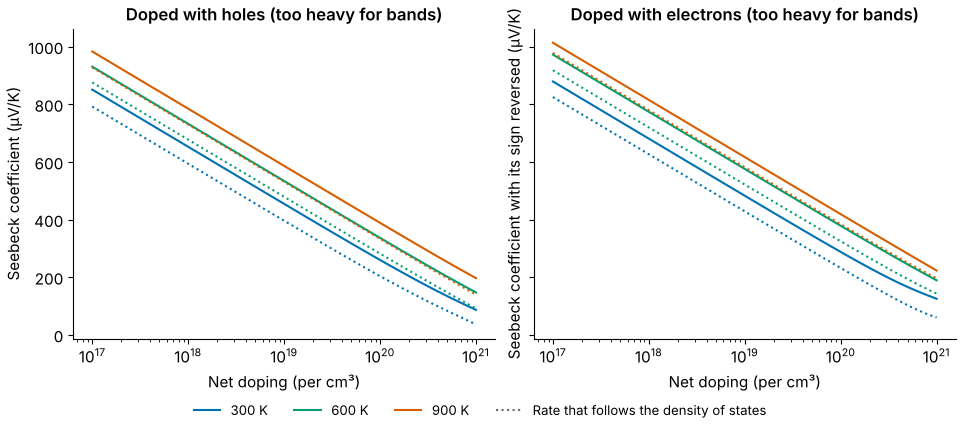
The Seebeck coefficient of CaTi2V4O15 (S68) from its bands alone, for grains side by side. Solid lines give every carrier the same time between collisions, and dotted ones a rate of scattering in proportion to the density of states. Where the carriers are too heavy for bands, the values are only formal.

With holes, which are too heavy for band transport, so that these are formal values, BoltzTraP2's sums give the following, with S in μV/K:

| T (K) | Net doping per cm³ | Fermi level into the band (eV) | S xx | S yy | S zz | Mean S | Mean S in the second model | σ/τ (S/(m s)) |
| --- | --- | --- | --- | --- | --- | --- | --- | --- |
| 300 | 10¹⁷ | −0.194 | +855 | +865 | +815 | +851 | +792 | 7.36×10¹⁴ |
| 300 | 3×10¹⁷ | −0.166 | +761 | +770 | +721 | +756 | +697 | 2.21×10¹⁵ |
| 300 | 10¹⁸ | −0.134 | +657 | +666 | +617 | +652 | +594 | 7.36×10¹⁵ |
| 300 | 3×10¹⁸ | −0.106 | +562 | +572 | +522 | +558 | +499 | 2.21×10¹⁶ |
| 300 | 10¹⁹ | −0.074 | +459 | +468 | +419 | +454 | +396 | 7.34×10¹⁶ |
| 300 | 3×10¹⁹ | −0.045 | +365 | +374 | +325 | +361 | +303 | 2.19×10¹⁷ |
| 300 | 10²⁰ | −0.011 | +264 | +273 | +223 | +260 | +204 | 7.18×10¹⁷ |
| 300 | 3×10²⁰ | +0.026 | +175 | +185 | +134 | +172 | +119 | 2.05×10¹⁸ |
| 300 | 10²¹ | +0.081 | +85 | +98 | +54 | +86 | +36 | 5.64×10¹⁸ |
| 600 | 10¹⁷ | −0.453 | +932 | +937 | +905 | +930 | +876 | 4.80×10¹⁴ |
| 600 | 3×10¹⁷ | −0.397 | +837 | +842 | +811 | +836 | +781 | 1.44×10¹⁵ |
| 600 | 10¹⁸ | −0.334 | +734 | +739 | +707 | +732 | +677 | 4.80×10¹⁵ |
| 600 | 3×10¹⁸ | −0.277 | +639 | +644 | +612 | +637 | +583 | 1.44×10¹⁶ |
| 600 | 10¹⁹ | −0.215 | +535 | +540 | +509 | +534 | +479 | 4.79×10¹⁶ |
| 600 | 3×10¹⁹ | −0.158 | +441 | +446 | +414 | +439 | +384 | 1.43×10¹⁷ |
| 600 | 10²⁰ | −0.094 | +338 | +342 | +312 | +336 | +282 | 4.69×10¹⁷ |
| 600 | 3×10²⁰ | −0.033 | +245 | +249 | +221 | +244 | +189 | 1.34×10¹⁸ |
| 600 | 10²¹ | +0.043 | +148 | +148 | +132 | +147 | +91 | 3.82×10¹⁸ |
| 900 | 10¹⁷ | −0.740 | +990 | +977 | +968 | +983 | +928 | 3.27×10¹⁴ |
| 900 | 3×10¹⁷ | −0.654 | +895 | +883 | +873 | +888 | +833 | 9.80×10¹⁴ |
| 900 | 10¹⁸ | −0.561 | +791 | +779 | +769 | +785 | +729 | 3.27×10¹⁵ |
| 900 | 3×10¹⁸ | −0.476 | +697 | +684 | +675 | +690 | +635 | 9.80×10¹⁵ |
| 900 | 10¹⁹ | −0.382 | +593 | +581 | +571 | +586 | +531 | 3.26×10¹⁶ |
| 900 | 3×10¹⁹ | −0.297 | +499 | +486 | +477 | +492 | +436 | 9.76×10¹⁶ |
| 900 | 10²⁰ | −0.202 | +395 | +382 | +374 | +388 | +333 | 3.22×10¹⁷ |
| 900 | 3×10²⁰ | −0.114 | +303 | +288 | +282 | +295 | +239 | 9.34×10¹⁷ |
| 900 | 10²¹ | −0.011 | +205 | +186 | +187 | +197 | +139 | 2.80×10¹⁸ |

With four different tenths of the k-points left out of the fit, the mean S at 300 K and 10¹⁹ holes per cm³ is +453.5, +454.6, +454.1 and +454.0.

With electrons, which are too heavy for band transport, so that these are formal values, BoltzTraP2's sums give the following, with S in μV/K:

| T (K) | Net doping per cm³ | Fermi level into the band (eV) | S xx | S yy | S zz | Mean S | Mean S in the second model | σ/τ (S/(m s)) |
| --- | --- | --- | --- | --- | --- | --- | --- | --- |
| 300 | 10¹⁷ | −0.207 | −917 | −852 | −831 | −879 | −825 | 8.47×10¹⁴ |
| 300 | 3×10¹⁷ | −0.178 | −822 | −758 | −737 | −784 | −730 | 2.54×10¹⁵ |
| 300 | 10¹⁸ | −0.147 | −718 | −654 | −633 | −681 | −626 | 8.47×10¹⁵ |
| 300 | 3×10¹⁸ | −0.119 | −624 | −559 | −538 | −586 | −532 | 2.54×10¹⁶ |
| 300 | 10¹⁹ | −0.087 | −520 | −456 | −435 | −483 | −428 | 8.45×10¹⁶ |
| 300 | 3×10¹⁹ | −0.058 | −426 | −361 | −342 | −389 | −334 | 2.52×10¹⁷ |
| 300 | 10²⁰ | −0.025 | −324 | −260 | −243 | −288 | −232 | 8.24×10¹⁷ |
| 300 | 3×10²⁰ | +0.009 | −234 | −172 | −163 | −201 | −141 | 2.35×10¹⁸ |
| 300 | 10²¹ | +0.058 | −143 | −101 | −116 | −125 | −60 | 6.79×10¹⁸ |
| 600 | 10¹⁷ | −0.473 | −992 | −948 | −961 | −972 | −918 | 6.15×10¹⁴ |
| 600 | 3×10¹⁷ | −0.416 | −897 | −854 | −866 | −878 | −823 | 1.84×10¹⁵ |
| 600 | 10¹⁸ | −0.354 | −793 | −750 | −762 | −774 | −720 | 6.15×10¹⁵ |
| 600 | 3×10¹⁸ | −0.297 | −699 | −655 | −668 | −679 | −625 | 1.84×10¹⁶ |
| 600 | 10¹⁹ | −0.235 | −595 | −552 | −564 | −576 | −521 | 6.14×10¹⁶ |
| 600 | 3×10¹⁹ | −0.177 | −500 | −457 | −470 | −481 | −427 | 1.84×10¹⁷ |
| 600 | 10²⁰ | −0.114 | −397 | −355 | −369 | −378 | −324 | 6.07×10¹⁷ |
| 600 | 3×10²⁰ | −0.054 | −303 | −263 | −280 | −286 | −233 | 1.78×10¹⁸ |
| 600 | 10²¹ | +0.020 | −202 | −169 | −192 | −189 | −143 | 5.50×10¹⁸ |
| 900 | 10¹⁷ | −0.759 | −1030 | −990 | −1015 | −1013 | −978 | 4.95×10¹⁴ |
| 900 | 3×10¹⁷ | −0.674 | −935 | −895 | −921 | −919 | −883 | 1.48×10¹⁵ |
| 900 | 10¹⁸ | −0.581 | −831 | −791 | −817 | −815 | −780 | 4.95×10¹⁵ |
| 900 | 3×10¹⁸ | −0.496 | −737 | −697 | −722 | −720 | −685 | 1.48×10¹⁶ |
| 900 | 10¹⁹ | −0.402 | −633 | −593 | −619 | −617 | −581 | 4.95×10¹⁶ |
| 900 | 3×10¹⁹ | −0.317 | −538 | −498 | −524 | −522 | −487 | 1.48×10¹⁷ |
| 900 | 10²⁰ | −0.222 | −435 | −395 | −421 | −419 | −384 | 4.91×10¹⁷ |
| 900 | 3×10²⁰ | −0.134 | −340 | −301 | −328 | −325 | −292 | 1.45×10¹⁸ |
| 900 | 10²¹ | −0.031 | −238 | −200 | −229 | −223 | −196 | 4.60×10¹⁸ |

With four different tenths of the k-points left out of the fit, the mean S at 300 K and 10¹⁹ electrons per cm³ is −482.6, −483.2, −484.3 and −482.1.

### Limits

The error bar on a Seebeck coefficient from the bands alone is its largest change when a tenth of the k-points is left out of the fit. That covers the sampling alone, and not the functional or the model. No power factor is given for holes. The holes' conductivity mass is over 3 electron masses, so they would go only about an atomic spacing between collisions, and band transport doesn't describe them. No power factor is given for electrons. The electrons' conductivity mass is over 3 electron masses, so they would go only about an atomic spacing between collisions, and band transport doesn't describe them. The holes are so heavy that they may hop, and the Seebeck coefficient of a band then doesn't apply. The electrons are so heavy that they may hop, and the Seebeck coefficient of a band then doesn't apply. The bands are taken as rigid, and as they are at 0 K. Whether the crystal can be doped so far, or survives these temperatures, isn't decided here.
